# Simulated properties of LiAgH2O2, polymorph S3

The nominal charges in LiAgH2O2 are Li +1, Ag +1, H +1 and O -2. A structure search gave the polymorphs and their orderings their names. “The learned potential” is the interatomic potential of that search. Our DFT code, like VASP, is a plane-wave DFT code. These logs supplement a report on the compound, whose other calculations supply the inputs that aren't derived here.

S3, an ordered state, as relaxed in r²SCAN+rVV10 with no U, in fractional coordinates:
P21/c; a 7.075, b 6.039, c 5.541, α 90.0, β 104.9, γ 90.0
Li 4e 0.873 0.148 0.003
Ag 4e 0.473 0.131 0.226
H 4e 0.146 0.166 0.320
H 4e 0.193 0.459 0.165
O 4e 0.777 0.114 0.293
O 4e 0.164 0.353 0.653
Li has 4 O at 1.87–2.01 Å; Ag has 2 O at 2.09–2.12 Å; H has 1 O at 0.97 Å.
By those neighbours, the Li polyhedra share corners and edges with one another and form sheets; no two Ag share an anion; no two H share an anion. All the bonds between cations and anions together form a three-dimensional network.

A calculation below may use another cell or other axes, or relax the structure again.

## Charges and bonding of LiAgH2O2 in polymorph S3

It is one ordered structure, in space group P21/c.

Bader's analysis divides space at the surfaces across which the electron density has no gradient, so that each nucleus has a basin. The basins were found in the density of all electrons, rebuilt from the projector-augmented waves, with the weights of Yu and Trinkle in critic2. The smooth valence density was then added up in them, since a grid can't resolve the cusps at the nuclei.

The cell has 24 atoms, and these vectors in Å, which fix the axes x, y and z and all fractional coordinates: a₁ = (1.4534, 0.0000, -5.3474); a₂ = (0.0000, -6.0392, 0.0000); a₃ = (-7.0748, 0.0000, -0.0359). The density is that of r²SCAN+rVV10 in VASP at 600 eV, on a 5×4×4 mesh of k-points, and is tabulated on a grid of 96×108×120 points.

```
       N       E                     dE             d eps       ncg     rms          rms(c)
DAV:   1    -0.192547411015E+03   -0.19255E+03   -0.30017E+00  8084   0.149E+01    0.259E+00
DAV:   2    -0.192514928503E+03    0.32483E-01   -0.20477E-01 10120   0.478E+00    0.150E+00
DAV:   3    -0.192511470565E+03    0.34579E-02   -0.41812E-02 10084   0.133E+00    0.542E-01
DAV:   4    -0.192510919874E+03    0.55069E-03   -0.13222E-02  9304   0.117E+00    0.229E-01
DAV:   5    -0.192510350197E+03    0.56968E-03   -0.17391E-03  9474   0.487E-01    0.538E-02
DAV:   6    -0.192510417475E+03   -0.67278E-04   -0.50455E-04  8616   0.146E-01    0.357E-02
DAV:   7    -0.192510422601E+03   -0.51265E-05   -0.41258E-05  7792   0.936E-02
   1 F= -.19251042E+03 E0= -.19251042E+03  d E =-.980035E-65
```

This is critic2's table, with the atoms in order of atomic number. Volumes are in bohr³, each of 0.14818 Å³. The last column has the valence electrons in each basin, and the columns cp, ncp and mult, which label the sites, aren't used. Nor are Pop and Lap, the sums of the whole density and its Laplacian, which the cusps spoil.

```
* Integrated atomic properties
# Integrable properties 1 to 4
# Id   cp   ncp   Name  Z   mult     Volume            Pop             Lap          electrons
  1    1    1      H    1   --   1.30416372E+01  3.93173313E-01  2.44614538E-02  3.90737435E-01
  2    2    1      H    1   --   1.30416372E+01  3.93173313E-01  2.44614538E-02  3.90737435E-01
  3    3    2      H    1   --   1.21270363E+01  3.94237935E-01  3.89442326E-02  3.91884020E-01
  4    4    2      H    1   --   1.21270363E+01  3.94237935E-01  3.89442326E-02  3.91884020E-01
  5    5    1      H    1   --   1.30416372E+01  3.93173313E-01  2.44614538E-02  3.90737435E-01
  6    6    1      H    1   --   1.30416372E+01  3.93173313E-01  2.44614538E-02  3.90737435E-01
  7    7    2      H    1   --   1.21270363E+01  3.94237935E-01  3.89442327E-02  3.91884020E-01
  8    8    2      H    1   --   1.21270363E+01  3.94237935E-01  3.89442327E-02  3.91884020E-01
  9    9    3      Li   3   --   2.00027810E+01  2.10975571E+00  4.89349894E-02  2.10966750E+00
  10   10   3      Li   3   --   2.00027810E+01  2.10975571E+00  4.89349893E-02  2.10966750E+00
  11   11   3      Li   3   --   2.00027810E+01  2.10975571E+00  4.89349894E-02  2.10966750E+00
  12   12   3      Li   3   --   2.00027810E+01  2.10975571E+00  4.89349893E-02  2.10966750E+00
  13   13   4      O    8   --   1.07135309E+02  9.31491588E+00  7.52869563E-01  7.30269020E+00
  14   14   4      O    8   --   1.07135309E+02  9.31491588E+00  7.52869562E-01  7.30269020E+00
  15   15   5      O    8   --   1.03650979E+02  9.29751156E+00 -1.11841321E+00  7.30396191E+00
  16   16   5      O    8   --   1.03650979E+02  9.29751156E+00 -1.11841321E+00  7.30396191E+00
  17   17   4      O    8   --   1.07135309E+02  9.31491588E+00  7.52869562E-01  7.30269020E+00
  18   18   4      O    8   --   1.07135309E+02  9.31491588E+00  7.52869563E-01  7.30269020E+00
  19   19   5      O    8   --   1.03650979E+02  9.29751156E+00 -1.11841321E+00  7.30396191E+00
  20   20   5      O    8   --   1.03650979E+02  9.29751156E+00 -1.11841321E+00  7.30396191E+00
  21   21   6      Ag   47  --   1.30028906E+02  4.65802981E+01  2.53202970E-01  1.85010590E+01
  22   22   6      Ag   47  --   1.30028906E+02  4.65802981E+01  2.53202969E-01  1.85010590E+01
  23   23   6      Ag   47  --   1.30028906E+02  4.65802981E+01  2.53202969E-01  1.85010590E+01
  24   24   6      Ag   47  --   1.30028906E+02  4.65802981E+01  2.53202970E-01  1.85010590E+01
------------------------------------------------------------------------------------------------
  Sum                            1.54394659E+03  2.72359570E+02  6.97686353E-12  1.44000000E+02
```

critic2 took 3.2 s, reading the grids included, with 16 threads (AMD EPYC).

The basins hold 144.000 of the cell's 144 valence electrons, and fill 228.79 of its 228.79 Å³. An atom's charge is the valence count that the calculation gives it, less the electrons N in its basin. Its radius is that of a sphere of the basin's volume.

| Site | Atoms | Fractional position | Valence | N | Charge (e) | Volume (Å³) | Radius (Å) |
| --- | --- | --- | --- | --- | --- | --- | --- |
| Li | 4 | 0.497 0.352 0.127 | 3 | 2.110 | +0.890 | 2.96 | 0.89 |
| Ag | 4 | 0.274 0.369 0.527 | 19 | 18.501 | +0.499 | 19.27 | 1.66 |
| H1 | 4 | 0.180 0.334 0.854 | 1 | 0.391 | +0.609 | 1.93 | 0.77 |
| H2 | 4 | 0.335 0.041 0.807 | 1 | 0.392 | +0.608 | 1.80 | 0.75 |
| O1 | 4 | 0.207 0.386 0.223 | 6 | 7.303 | -1.303 | 15.88 | 1.56 |
| O2 | 4 | 0.847 0.147 0.836 | 6 | 7.304 | -1.304 | 15.36 | 1.54 |

For an error bar the charges were found again in r²SCAN with lighter settings: 500 eV, a 2×2×2 mesh, a grid of 80×90×100 points and no rVV10.

```
* Integrated atomic properties
# Integrable properties 1 to 4
# Id   cp   ncp   Name  Z   mult     Volume            Pop             Lap          electrons
  1    1    1      H    1   --   1.24746301E+01  3.73619035E-01  7.55702213E-02  3.71132644E-01
  2    2    1      H    1   --   1.24746301E+01  3.73619035E-01  7.55702213E-02  3.71132644E-01
  3    3    2      H    1   --   1.16956020E+01  3.77534432E-01  5.00385852E-02  3.75128197E-01
  4    4    2      H    1   --   1.16956020E+01  3.77534432E-01  5.00385852E-02  3.75128197E-01
  5    5    1      H    1   --   1.24746301E+01  3.73619035E-01  7.55702213E-02  3.71132644E-01
  6    6    1      H    1   --   1.24746301E+01  3.73619035E-01  7.55702213E-02  3.71132644E-01
  7    7    2      H    1   --   1.16956020E+01  3.77534432E-01  5.00385852E-02  3.75128197E-01
  8    8    2      H    1   --   1.16956020E+01  3.77534432E-01  5.00385852E-02  3.75128197E-01
  9    9    3      Li   3   --   2.00712720E+01  2.10929346E+00 -8.33060329E-02  2.10958367E+00
  10   10   3      Li   3   --   2.00712720E+01  2.10929346E+00 -8.33060329E-02  2.10958367E+00
  11   11   3      Li   3   --   2.00712720E+01  2.10929346E+00 -8.33060329E-02  2.10958367E+00
  12   12   3      Li   3   --   2.00712720E+01  2.10929346E+00 -8.33060329E-02  2.10958367E+00
  13   13   4      O    8   --   1.07691105E+02  9.28197457E+00  4.03229089E-01  7.32213393E+00
  14   14   4      O    8   --   1.07691105E+02  9.28197457E+00  4.03229089E-01  7.32213393E+00
  15   15   5      O    8   --   1.04140270E+02  9.30598425E+00 -8.13190680E-01  7.32526284E+00
  16   16   5      O    8   --   1.04140270E+02  9.30598425E+00 -8.13190680E-01  7.32526284E+00
  17   17   4      O    8   --   1.07691105E+02  9.28197457E+00  4.03229089E-01  7.32213393E+00
  18   18   4      O    8   --   1.07691105E+02  9.28197457E+00  4.03229089E-01  7.32213393E+00
  19   19   5      O    8   --   1.04140270E+02  9.30598425E+00 -8.13190680E-01  7.32526284E+00
  20   20   5      O    8   --   1.04140270E+02  9.30598425E+00 -8.13190680E-01  7.32526284E+00
  21   21   6      Ag   47  --   1.29913770E+02  4.58548848E+01  3.67658818E-01  1.84967578E+01
  22   22   6      Ag   47  --   1.29913770E+02  4.58548848E+01  3.67658817E-01  1.84967578E+01
  23   23   6      Ag   47  --   1.29913770E+02  4.58548848E+01  3.67658818E-01  1.84967578E+01
  24   24   6      Ag   47  --   1.29913770E+02  4.58548848E+01  3.67658818E-01  1.84967578E+01
------------------------------------------------------------------------------------------------
  Sum                            1.54394659E+03  2.69213162E+02 -1.32738265E-12  1.43999996E+02
```

critic2 took 2.5 s, reading the grids included, with 16 threads (AMD EPYC).

Then they were found with those settings in the hybrid HSE06.

```
       N       E                     dE             d eps       ncg     rms          rms(c)
DAV:   1    -0.124748949294E+03   -0.12475E+03   -0.12687E+00  1702   0.981E+00    0.115E+00
DAV:   2    -0.124767503127E+03   -0.18554E-01   -0.12791E-01  1958   0.413E+00    0.871E-01
DAV:   3    -0.124763192187E+03    0.43109E-02   -0.12739E-02  1698   0.129E+00    0.605E-01
DAV:   4    -0.124761811778E+03    0.13804E-02   -0.27916E-03  1282   0.596E-01    0.429E-01
DAV:   5    -0.124761349218E+03    0.46256E-03   -0.10800E-03   870   0.276E-01    0.312E-01
DAV:   6    -0.124761109265E+03    0.23995E-03   -0.54549E-04   818   0.230E-01    0.232E-01
DAV:   7    -0.124760999412E+03    0.10985E-03   -0.38905E-04   700   0.161E-01    0.171E-01
DAV:   8    -0.124760947469E+03    0.51943E-04   -0.20192E-04   684   0.169E-01    0.127E-01
DAV:   9    -0.124760929491E+03    0.17978E-04   -0.20107E-04   658   0.123E-01    0.933E-02
DAV:  10    -0.124760927225E+03    0.22659E-05   -0.12004E-04   670   0.107E-01    0.687E-02
DAV:  11    -0.124760929934E+03   -0.27089E-05   -0.86362E-05   656   0.864E-02    0.509E-02
DAV:  12    -0.124760934644E+03   -0.47102E-05   -0.60549E-05   640   0.684E-02    0.376E-02
DAV:  13    -0.124760938677E+03   -0.40334E-05   -0.37314E-05   640   0.571E-02    0.280E-02
DAV:  14    -0.124760942074E+03   -0.33970E-05   -0.25838E-05   640   0.436E-02
   1 F= -.12476094E+03 E0= -.12476094E+03  d E =-.900950E-24
```

```
* Integrated atomic properties
# Integrable properties 1 to 4
# Id   cp   ncp   Name  Z   mult     Volume            Pop             Lap          electrons
  1    1    1      H    1   --   1.23287794E+01  3.70354322E-01  7.48548267E-02  3.67908536E-01
  2    2    1      H    1   --   1.23287796E+01  3.70354328E-01  7.48548205E-02  3.67908543E-01
  3    3    2      H    1   --   1.15191759E+01  3.73036353E-01  4.69376567E-02  3.70685193E-01
  4    4    2      H    1   --   1.15191757E+01  3.73036344E-01  4.69376537E-02  3.70685185E-01
  5    5    1      H    1   --   1.23287794E+01  3.70354318E-01  7.48548299E-02  3.67908535E-01
  6    6    1      H    1   --   1.23287795E+01  3.70354324E-01  7.48548234E-02  3.67908538E-01
  7    7    2      H    1   --   1.15191756E+01  3.73036340E-01  4.69376508E-02  3.70685179E-01
  8    8    2      H    1   --   1.15191759E+01  3.73036352E-01  4.69376551E-02  3.70685190E-01
  9    9    3      Li   3   --   2.02685485E+01  2.11319705E+00 -8.49747845E-02  2.11341044E+00
  10   10   3      Li   3   --   2.02685486E+01  2.11319705E+00 -8.49747839E-02  2.11341044E+00
  11   11   3      Li   3   --   2.02685485E+01  2.11319705E+00 -8.49747857E-02  2.11341043E+00
  12   12   3      Li   3   --   2.02685486E+01  2.11319705E+00 -8.49747839E-02  2.11341044E+00
  13   13   4      O    8   --   1.08000459E+02  9.28978608E+00  4.56420815E-01  7.32976790E+00
  14   14   4      O    8   --   1.08000458E+02  9.28978607E+00  4.56420741E-01  7.32976789E+00
  15   15   5      O    8   --   1.04446127E+02  9.31493095E+00 -7.43973677E-01  7.33395746E+00
  16   16   5      O    8   --   1.04446128E+02  9.31493095E+00 -7.43973632E-01  7.33395747E+00
  17   17   4      O    8   --   1.08000459E+02  9.28978607E+00  4.56420940E-01  7.32976791E+00
  18   18   4      O    8   --   1.08000458E+02  9.28978607E+00  4.56420803E-01  7.32976789E+00
  19   19   5      O    8   --   1.04446128E+02  9.31493095E+00 -7.43973708E-01  7.33395747E+00
  20   20   5      O    8   --   1.04446128E+02  9.31493096E+00 -7.43973748E-01  7.33395746E+00
  21   21   6      Ag   47  --   1.29423558E+02  4.58420483E+01  2.50736294E-01  1.84842695E+01
  22   22   6      Ag   47  --   1.29423559E+02  4.58420484E+01  2.50735775E-01  1.84842696E+01
  23   23   6      Ag   47  --   1.29423558E+02  4.58420482E+01  2.50734622E-01  1.84842695E+01
  24   24   6      Ag   47  --   1.29423558E+02  4.58420482E+01  2.50733997E-01  1.84842695E+01
------------------------------------------------------------------------------------------------
  Sum                            1.54394659E+03  2.69213412E+02  8.00032263E-12  1.43999996E+02
```

The error bar is the root of the sum of the squares of the two changes in each element's mean. It covers the settings and the choice between these two functionals, and not the choice of how to divide space.

| Element | First run (e) | Lighter settings (e) | HSE06 (e) | ± |
| --- | --- | --- | --- | --- |
| Li | +0.890 | +0.890 | +0.887 | 0.004 |
| Ag | +0.499 | +0.503 | +0.516 | 0.013 |
| H | +0.609 | +0.627 | +0.631 | 0.019 |
| O | -1.303 | -1.324 | -1.332 | 0.022 |

Hirshfeld's rule divides space otherwise. It shares the density at each point among the atoms in proportion to their free, neutral densities, and usually gives smaller charges. Here it was applied to the smooth valence density of the first run.

```
* Integrated atomic properties
# Integrable properties 1 to 4
# Id   cp   ncp   Name  Z   mult     Volume            Pop             Lap          electrons
  1    1    1      H    1   --   3.03286985E+01  8.90856510E-01  1.59450408E+00  8.87734903E-01
  2    2    1      H    1   --   3.03286985E+01  8.90856510E-01  1.59450408E+00  8.87734903E-01
  3    3    2      H    1   --   2.91249661E+01  9.10451706E-01  1.66329629E+00  9.07164624E-01
  4    4    2      H    1   --   2.91249661E+01  9.10451706E-01  1.66329629E+00  9.07164624E-01
  5    5    1      H    1   --   3.03286985E+01  8.90856510E-01  1.59450408E+00  8.87734903E-01
  6    6    1      H    1   --   3.03286985E+01  8.90856510E-01  1.59450408E+00  8.87734903E-01
  7    7    2      H    1   --   2.91249661E+01  9.10451706E-01  1.66329629E+00  9.07164624E-01
  8    8    2      H    1   --   2.91249661E+01  9.10451706E-01  1.66329629E+00  9.07164624E-01
  9    9    3      Li   3   --   6.89239609E+01  2.85992634E+00  2.06769227E+00  2.84607055E+00
  10   10   3      Li   3   --   6.89239609E+01  2.85992634E+00  2.06769227E+00  2.84607055E+00
  11   11   3      Li   3   --   6.89239609E+01  2.85992634E+00  2.06769227E+00  2.84607055E+00
  12   12   3      Li   3   --   6.89239609E+01  2.85992634E+00  2.06769227E+00  2.84607055E+00
  13   13   4      O    8   --   6.25218828E+01  8.36317650E+00 -2.68951534E+00  6.35810255E+00
  14   14   4      O    8   --   6.25218828E+01  8.36317650E+00 -2.68951534E+00  6.35810255E+00
  15   15   5      O    8   --   5.97117341E+01  8.29668184E+00 -2.91625743E+00  6.30871385E+00
  16   16   5      O    8   --   5.97117341E+01  8.29668184E+00 -2.91625743E+00  6.30871385E+00
  17   17   4      O    8   --   6.25218828E+01  8.36317650E+00 -2.68951534E+00  6.35810255E+00
  18   18   4      O    8   --   6.25218828E+01  8.36317650E+00 -2.68951534E+00  6.35810255E+00
  19   19   5      O    8   --   5.97117341E+01  8.29668184E+00 -2.91625743E+00  6.30871385E+00
  20   20   5      O    8   --   5.97117341E+01  8.29668184E+00 -2.91625743E+00  6.30871385E+00
  21   21   6      Ag   47  --   1.35375406E+02  4.67687996E+01  2.80280136E-01  1.86922136E+01
  22   22   6      Ag   47  --   1.35375406E+02  4.67687996E+01  2.80280136E-01  1.86922136E+01
  23   23   6      Ag   47  --   1.35375406E+02  4.67687996E+01  2.80280136E-01  1.86922136E+01
  24   24   6      Ag   47  --   1.35375406E+02  4.67687996E+01  2.80280136E-01  1.86922136E+01
------------------------------------------------------------------------------------------------
  Sum                            1.54394659E+03  2.72359570E+02  4.50470772E-11  1.44000000E+02
```

critic2 took 17.5 s, reading the grids included, with 16 threads (AMD EPYC).

| Element | Valence | Mean N | Hirshfeld charge (e) | Bader charge (e) |
| --- | --- | --- | --- | --- |
| Li | 3 | 2.846 | +0.154 | +0.890 |
| Ag | 19 | 18.692 | +0.308 | +0.499 |
| H | 1 | 0.897 | +0.103 | +0.609 |
| O | 6 | 6.333 | -0.333 | -1.303 |

The nominal charges are oxidation states that were assumed with the composition, and not calculated, so they need not be this structure's. Against them the mean Bader charges are Li +0.89 for +1 (89%), Ag +0.50 for +1 (50%), H +0.61 for +1 (61%) and O -1.30 for -2 (65%).

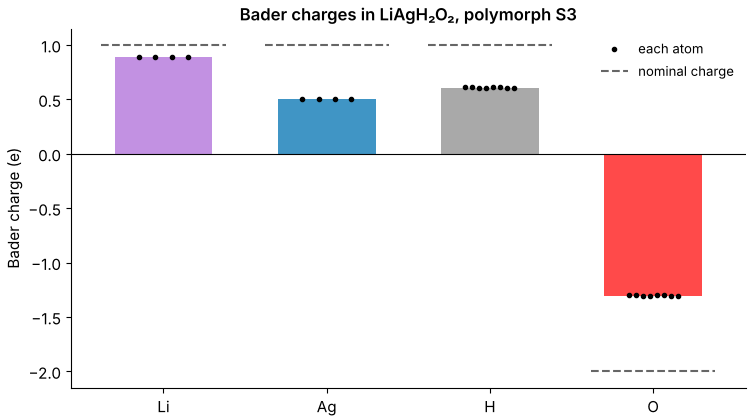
The Bader charge of each atom (dots) and each element's mean (bars), with the assumed nominal charges (dashed).

Neighbours are pairs with no third atom in the sphere that they span, and within 1.2 times either atom's nearest distance, with each distance scaled by the two covalent radii. A contact with under a fifth of the density of the densest one between the same elements is left out, as is one whose line dips twice. Along each pair's straight line the density of all electrons was interpolated, and its least value found. That lies close to the bond critical point of an unbent bond. It is low where closed shells touch, and higher where electrons are shared. Its place divides the distance into two radii.

| Pair | Distance (Å) | In the cell | Least density (e/Å³) | First radius (Å) | Second radius (Å) |
| --- | --- | --- | --- | --- | --- |
| H1–O2 | 0.969 | 4 | 2.439 | 0.19 | 0.78 |
| H2–O1 | 0.974 | 4 | 2.390 | 0.19 | 0.79 |
| Ag–O1 | 2.088 | 4 | 0.621 | 1.09 | 1.00 |
| Ag–O2 | 2.123 | 4 | 0.567 | 1.10 | 1.02 |
| Li–O1 | 1.868 | 4 | 0.245 | 0.71 | 1.16 |
| Li–O1 | 1.909 | 4 | 0.225 | 0.73 | 1.18 |
| Li–O2 | 1.968 | 4 | 0.188 | 0.73 | 1.24 |
| Li–O2 | 2.009 | 4 | 0.164 | 0.76 | 1.25 |
| Ag–Ag | 3.046 | 4 | 0.149 | 1.52 | 1.52 |
| Ag–Ag | 3.072 | 2 | 0.139 | 1.54 | 1.54 |
| Ag–Ag | 3.121 | 4 | 0.130 | 1.56 | 1.56 |
| Ag–Ag | 3.355 | 2 | 0.088 | 1.68 | 1.68 |
| Li–Li | 2.537 | 2 | 0.075 | 1.27 | 1.27 |

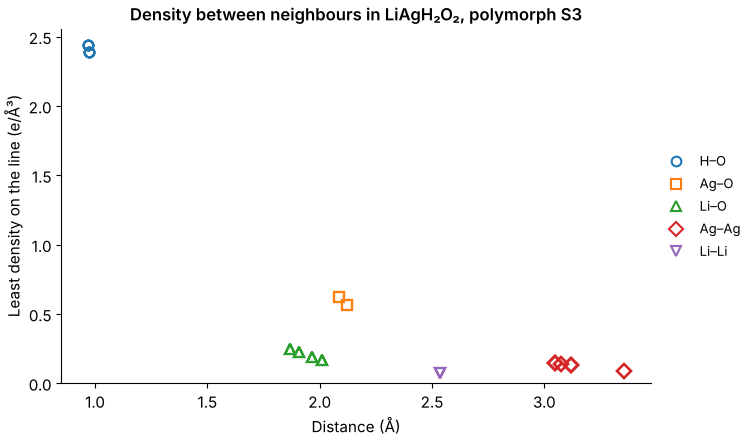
The least electron density on the straight line between each pair of neighbours, against their distance.

This is the density in e/Å³ along the densest contact of each pair of elements, against the share of the way from the first atom to the second.

| Share | H–O, 0.97 Å | Ag–O, 2.09 Å | Li–O, 1.87 Å | Ag–Ag, 3.05 Å | Li–Li, 2.54 Å |
| --- | --- | --- | --- | --- | --- |
| 0.15 | 2.47 | 26.9 | 4.63 | 13.3 | 1.72 |
| 0.20 | 2.44 | 15.8 | 1.85 | 5.94 | 0.538 |
| 0.25 | 2.48 | 9.72 | 0.794 | 2.34 | 0.195 |
| 0.30 | 2.6 | 5.11 | 0.393 | 0.981 | 0.1 |
| 0.35 | 2.77 | 2.57 | 0.259 | 0.463 | 0.078 |
| 0.40 | 3.02 | 1.35 | 0.253 | 0.256 | 0.0753 |
| 0.45 | 3.34 | 0.822 | 0.32 | 0.172 | 0.0765 |
| 0.50 | 3.75 | 0.637 | 0.452 | 0.149 | 0.0771 |
| 0.55 | 4.24 | 0.646 | 0.67 | 0.173 | 0.0765 |
| 0.60 | 4.82 | 0.81 | 1.02 | 0.258 | 0.0753 |
| 0.65 | 5.46 | 1.16 | 1.57 | 0.465 | 0.078 |
| 0.70 | 6.25 | 1.76 | 2.42 | 0.984 | 0.1 |
| 0.75 | 7.78 | 2.73 | 3.67 | 2.34 | 0.195 |
| 0.80 | 12.9 | 4.18 | 5.36 | 5.96 | 0.538 |
| 0.85 | 33.7 | 6.08 | 7.48 | 13.4 | 1.72 |

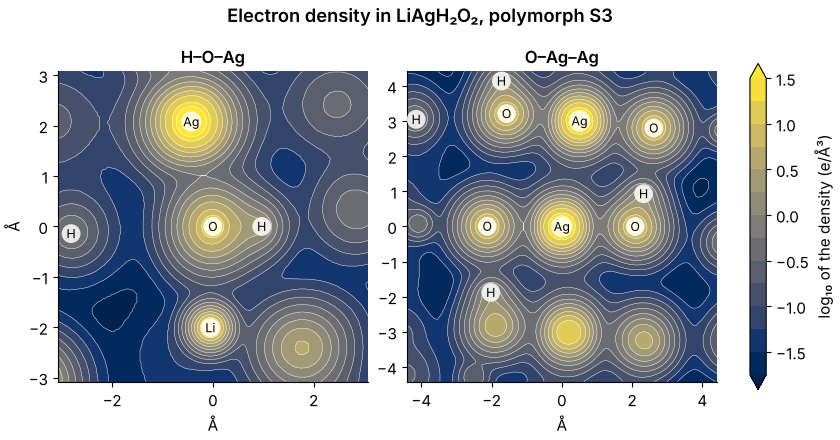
The density of all electrons in planes through H–O–Ag and O–Ag–Ag, with contours a quarter of a decade apart. Atoms within 0.35 Å of a plane are labelled.

The electron localisation function, ELF, is near 1 where electrons pair, 0.5 in a uniform gas, and near 0 between closed shells. It was found from the smooth valence orbitals on a grid of 36×36×42 points, so it is only qualitative near a nucleus, and means nothing inside the cores. These are its values along the same lines.

| Share | H–O | Ag–O | Li–O | Ag–Ag | Li–Li |
| --- | --- | --- | --- | --- | --- |
| 0.25 | 0.96 | 0.60 | 0.59 | 0.51 | 0.08 |
| 0.30 | 0.95 | 0.54 | 0.12 | 0.38 | 0.01 |
| 0.35 | 0.93 | 0.42 | 0.00 | 0.27 | 0.02 |
| 0.40 | 0.91 | 0.27 | 0.05 | 0.20 | 0.03 |
| 0.45 | 0.87 | 0.15 | 0.29 | 0.13 | 0.04 |
| 0.50 | 0.83 | 0.14 | 0.62 | 0.10 | 0.04 |
| 0.55 | 0.78 | 0.27 | 0.82 | 0.13 | 0.04 |
| 0.60 | 0.70 | 0.53 | 0.87 | 0.20 | 0.03 |
| 0.65 | 0.61 | 0.76 | 0.89 | 0.28 | 0.02 |
| 0.70 | 0.51 | 0.83 | 0.89 | 0.38 | 0.01 |
| 0.75 | 0.41 | 0.83 | 0.86 | 0.51 | 0.08 |

| Pair | Mean ELF where the density is least |
| --- | --- |
| H–O | 0.97 |
| Ag–O | 0.16 |
| Li–O | 0.02 |
| Ag–Ag | 0.10 |
| Li–Li | 0.03 |

Its maxima above 0.6 that lie over 0.45 Å from every nucleus mark bonding pairs, lone pairs, or the closed outer shell of an anion or a cation. One this close to a heavy atom can lie inside its core. In a void with almost no density the function is unreliable. Those over 0.5 Å beyond the nearest atom's covalent radius aren't listed. This is the highest beside each site.

| Nearest site | ELF | Fractional position | Distance (Å) | Next nearest | Its distance (Å) |
| --- | --- | --- | --- | --- | --- |
| O1 | 0.89 | 0.611 0.167 0.190 | 0.61 | H2 | 1.29 |
| O2 | 0.89 | 0.611 0.556 0.143 | 0.60 | H1 | 1.33 |
| Ag | 0.63 | 0.306 0.833 0.524 | 0.54 | O1 | 1.84 |

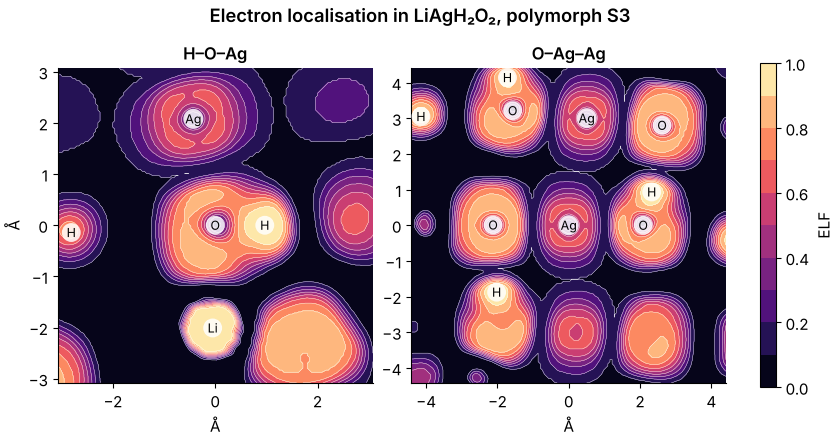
The electron localisation function of the valence electrons in planes through H–O–Ag and O–Ag–Ag. Atoms within 0.35 Å of a plane are labelled, and values inside their cores mean nothing. Any specks or ragged edges where the density is low are numerical noise.

VASP averages an electron's electrostatic energy in the smooth density over a small sphere round each nucleus. Between atoms of one element, a lower energy tends to bind the core electrons more tightly. It isn't a core level, which also feels exchange and correlation, and the true shape of the atom's own shells inside its sphere. So calculated core levels can split by more or less. These are VASP's values in eV, with the atoms in order of atomic number.

```
 average (electrostatic) potential at core
       1 -36.7358       2 -36.7358       3 -36.3909       4 -36.3909       5 -36.7358
       6 -36.7358       7 -36.3909       8 -36.3909       9 -40.7749      10 -40.7749
      11 -40.7749      12 -40.7749      13-121.2797      14-121.2797      15-121.5727
      16-121.5727      17-121.2797      18-121.2797      19-121.5727      20-121.5727
      21 -96.5174      22 -96.5174      23 -96.5174      24 -96.5174
```

| Site | Energy at the core (eV) | Below the element's mean (eV) | Madelung potential of the Bader charges (V) | Of the nominal charges (V) |
| --- | --- | --- | --- | --- |
| Li | -40.775 | 0.00 | -11.94 | -16.55 |
| Ag | -96.517 | 0.00 | -4.71 | -7.61 |
| H1 | -36.736 | +0.17 | -13.87 | -22.66 |
| H2 | -36.391 | -0.17 | -14.19 | -22.77 |
| O1 | -121.280 | -0.15 | +17.31 | +26.00 |
| O2 | -121.573 | +0.15 | +17.68 | +26.55 |

The Madelung potentials are Ewald sums over point charges at the other nuclei. A higher one binds electrons more tightly, but it leaves out the atom's own charge and the shapes of its neighbours, so it need not follow small shifts. Their energy, E = ½ Σ qV, is -6.30 eV per atom with the Bader charges and -14.56 with the nominal ones.

## Thermal expansion and heat capacity of polymorph S3

The phonons here are calculated in the learned interatomic potential that was used for the structure search.

A harmonic crystal doesn't expand. A real one does because its frequencies change with strain, so that straining it can lower the phonons' free energy at the cost of some elastic energy. Two routes are taken. The first expands to first order about the static structure, which gives every direction. The second finds the least of the free energy over several volumes, which also gives the bulk modulus against temperature, but it keeps the static shape of the cell at each volume. Neither includes the change of frequency that the phonons' own amplitudes bring.

### Polymorph S3

The structure (P2_1/c, 24 atoms) was taken from DFT and relaxed again in the learned potential, since phonons need a structure at rest in the forces that are used. Its volume went from 9.533 to 9.734 Å³ per atom, a change of 2.1%, and the furthest that an atom moved within the cell was 0.056 Å. The conventional cell is then a = 7.037, b = 6.073 and c = 5.661 Å, with α = 90.0°, β = 105.1° and γ = 90.0°.

The force constants come from moving each of the 24 atoms of the primitive cell by ±0.02 Å along three axes, in a supercell of 528 atoms whose shortest repeat is 18.0 Å. On a mesh of 10×8×8 wave vectors, which avoids Γ, the frequencies reach 112.30 THz and average 23.64 THz. The lowest is 0.21 THz, so none is imaginary.

The mesh's modes are spread as follows, per atom of the crystal. Each mode is divided among the elements by their shares of its kinetic energy.

| Frequency (THz) | All | H | Li | O | Ag |
| --- | --- | --- | --- | --- | --- |
| 0.00 to 3.74 | 0.5462 | 0.0058 | 0.0127 | 0.0813 | 0.4464 |
| 3.74 to 7.49 | 0.3754 | 0.0237 | 0.0456 | 0.2896 | 0.0165 |
| 7.49 to 11.23 | 0.3464 | 0.0161 | 0.0981 | 0.2279 | 0.0043 |
| 11.23 to 14.97 | 0.4902 | 0.0488 | 0.1704 | 0.2500 | 0.0211 |
| 14.97 to 18.72 | 0.3268 | 0.0584 | 0.1530 | 0.1042 | 0.0112 |
| 18.72 to 22.46 | 0.0816 | 0.0620 | 0.0125 | 0.0070 | 0.0002 |
| 22.46 to 26.21 | 0.1326 | 0.1245 | 0.0029 | 0.0050 | 0.0001 |
| 26.21 to 29.95 | 0.2715 | 0.2568 | 0.0038 | 0.0107 | 0.0003 |
| 29.95 to 33.69 | 0.0960 | 0.0901 | 0.0011 | 0.0047 | 0.0001 |
| 108.57 to 112.31 | 0.3333 | 0.3138 | 0.0000 | 0.0196 | 0.0000 |

#### Heat capacity and entropy

With x = hν/kT, a mode adds k·x²eˣ/(eˣ − 1)² to the heat capacity, k[x/(eˣ − 1) − ln(1 − e⁻ˣ)] to the entropy, and hν/2 + kT ln(1 − e⁻ˣ) to the free energy. These are averaged over the mesh, and given per atom. The mean square frequency is 1573.29 THz², which corresponds to a Debye temperature of (h/k)·√(5⟨ν²⟩/3) = 2458 K.

| T (K) | Free energy (meV) | Energy (meV) | Entropy (k) | Cv (k) | Cv (J/(g K)) |
| --- | --- | --- | --- | --- | --- |
| 0 | 146.64 | 146.64 | 0.0000 | 0.0000 | 0.0000 |
| 30 | 146.56 | 146.82 | 0.1006 | 0.2259 | 0.0757 |
| 40 | 146.44 | 147.07 | 0.1815 | 0.3386 | 0.1135 |
| 50 | 146.25 | 147.40 | 0.2678 | 0.4366 | 0.1464 |
| 75 | 145.44 | 148.58 | 0.4855 | 0.6454 | 0.2163 |
| 100 | 144.16 | 150.17 | 0.6971 | 0.8324 | 0.2790 |
| 125 | 142.44 | 152.15 | 0.9019 | 1.0083 | 0.3380 |
| 150 | 140.28 | 154.51 | 1.1004 | 1.1719 | 0.3928 |
| 200 | 134.72 | 160.19 | 1.4778 | 1.4557 | 0.4880 |
| 250 | 127.59 | 166.97 | 1.8281 | 1.6834 | 0.5643 |
| 300 | 119.00 | 174.63 | 2.1516 | 1.8633 | 0.6246 |
| 350 | 109.08 | 182.97 | 2.4498 | 2.0047 | 0.6720 |
| 400 | 97.93 | 191.86 | 2.7251 | 2.1160 | 0.7093 |
| 450 | 85.63 | 201.17 | 2.9796 | 2.2042 | 0.7389 |
| 500 | 72.28 | 210.83 | 3.2156 | 2.2747 | 0.7625 |
| 600 | 42.69 | 230.91 | 3.6402 | 2.3794 | 0.7976 |
| 700 | 9.69 | 251.75 | 4.0129 | 2.4536 | 0.8225 |
| 800 | −26.35 | 273.15 | 4.3444 | 2.5106 | 0.8416 |
| 900 | −65.09 | 294.99 | 4.6429 | 2.5574 | 0.8573 |
| 1000 | −106.29 | 317.20 | 4.9144 | 2.5976 | 0.8707 |

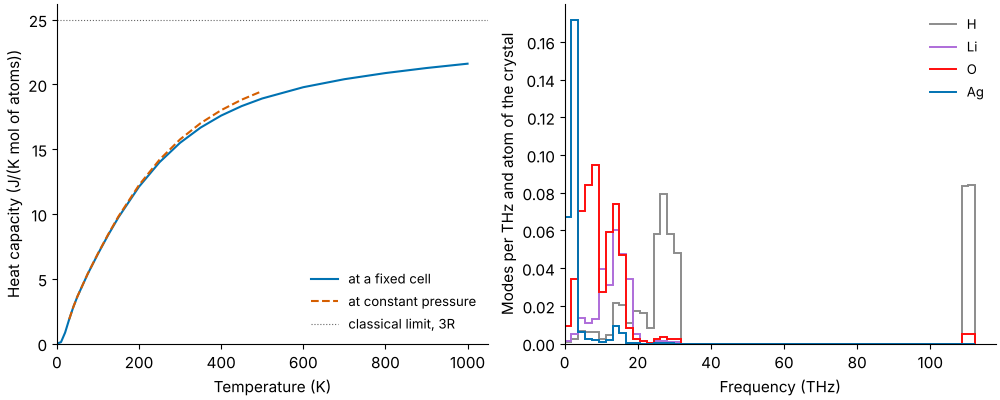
The lattice's heat capacity in S3 (left), and the density of the phonons from which it comes, divided among the elements by their shares of each mode's kinetic energy (right). The curve at constant pressure ends before the strain from warming passes 1.7% in the mean or 3% in one direction.

#### Stiffness

The cell was strained by ±0.6% in each of the six Voigt directions, with shears as engineering strains, and its atoms were relaxed each time. x, y and z are the Cartesian axes in which the conventional cell's unit vectors are a = (1.000, 0.000, 0.000), b = (0.000, 1.000, 0.000), c = (−0.260, 0.000, 0.966). Stresses are in GPa, and positive in tension.

| Strain | xx | yy | zz | yz | xz | xy | Energy (meV/atom) | Largest shift (Å) |
| --- | --- | --- | --- | --- | --- | --- | --- | --- |
| +xx | 0.722 | 0.072 | 0.169 | 0.000 | 0.076 | 0.000 | 0.132 | 0.019 |
| −xx | −0.744 | −0.066 | −0.178 | 0.000 | −0.080 | 0.000 | 0.135 | 0.020 |
| +yy | 0.073 | 0.326 | 0.142 | 0.000 | −0.018 | 0.000 | 0.060 | 0.023 |
| −yy | −0.064 | −0.331 | −0.146 | 0.000 | 0.023 | 0.000 | 0.060 | 0.028 |
| +zz | 0.170 | 0.138 | 0.227 | 0.000 | −0.007 | 0.000 | 0.043 | 0.011 |
| −zz | −0.177 | −0.150 | −0.238 | 0.000 | 0.005 | 0.000 | 0.044 | 0.011 |
| +yz | 0.002 | 0.002 | −0.002 | 0.084 | 0.000 | 0.009 | 0.016 | 0.009 |
| −yz | 0.002 | 0.002 | −0.002 | −0.084 | 0.000 | −0.009 | 0.016 | 0.009 |
| +xz | 0.080 | −0.018 | −0.006 | 0.000 | 0.065 | 0.000 | 0.013 | 0.013 |
| −xz | −0.077 | 0.021 | 0.006 | 0.000 | −0.065 | 0.000 | 0.013 | 0.013 |
| +xy | 0.001 | 0.000 | −0.001 | 0.009 | 0.000 | 0.096 | 0.018 | 0.003 |
| −xy | 0.001 | 0.000 | −0.001 | −0.009 | −0.001 | −0.096 | 0.018 | 0.003 |

Each column of the stiffness is the difference between two such stresses over 0.012. So C₁₁ = (0.722 − (−0.744))/0.012 = 122.2 GPa. Making the matrix symmetric and giving it the relaxed structure's symmetry changes no entry by more than 0.1 GPa.

| C (GPa) | xx | yy | zz | yz | xz | xy |
| --- | --- | --- | --- | --- | --- | --- |
| xx | 122.2 | 11.5 | 28.9 | 0.0 | 13.0 | 0.0 |
| yy | 11.5 | 54.7 | 24.0 | 0.0 | −3.4 | 0.0 |
| zz | 28.9 | 24.0 | 38.8 | 0.0 | −1.0 | 0.0 |
| yz | 0.0 | 0.0 | 0.0 | 14.1 | 0.0 | 1.5 |
| xz | 13.0 | −3.4 | −1.0 | 0.0 | 10.8 | 0.0 |
| xy | 0.0 | 0.0 | 0.0 | 1.5 | 0.0 | 16.1 |

Its least eigenvalue is 8.5 GPa, so it resists every strain. Its inverse is the compliance S, and one over the sum of S's upper left nine entries is the static bulk modulus under even pressure, 32.9 GPa.

#### Grüneisen parameters

The force constants were calculated again in each of the twelve strained cells. A mode with eigenvector e and angular frequency ω then has γᵢ = −⟨e|∂D/∂εᵢ|e⟩/(2ω²) = −∂ln ω/∂εᵢ, where D is the dynamical matrix, and its volume parameter is the mean of γ along x, y and z. The optical modes at Γ are these. Each tensor is given the relaxed structure's symmetry, since a supercell can have less. Modes within 0.005 THz share their mean. No separate long-range electric term is added to the phonons, so the splitting of longitudinal from transverse optical modes is missing at Γ and rough near it.

| Mode | THz | Mostly | γ xx | γ yy | γ zz | γ volume |
| --- | --- | --- | --- | --- | --- | --- |
| 4 | 1.40 | Ag 89% | −1.02 | −3.50 | 4.33 | −0.06 |
| 5 | 1.99 | Ag 93% | −1.70 | −2.03 | 3.75 | 0.01 |
| 6 | 2.08 | Ag 86% | −0.78 | −0.42 | 0.72 | −0.16 |
| 7 | 2.32 | Ag 99% | 0.58 | 2.00 | 3.14 | 1.90 |
| 8 | 2.35 | Ag 87% | 0.87 | −0.34 | 0.58 | 0.37 |
| 9 | 2.55 | Ag 77% | 1.08 | −0.09 | 0.85 | 0.61 |
| 10 | 2.60 | Ag 81% | 1.03 | −0.43 | 0.70 | 0.43 |
| 11 | 2.79 | Ag 99% | 1.29 | 5.92 | 0.78 | 2.66 |
| 12 | 2.90 | Ag 98% | 1.14 | 4.17 | 0.84 | 2.05 |
| 13 | 3.42 | O 67% | −4.43 | −4.63 | 0.19 | −2.95 |
| 14 | 3.60 | O 64% | −1.77 | −2.24 | −0.22 | −1.41 |
| 15 | 3.90 | O 83% | −0.23 | 0.04 | 0.32 | 0.04 |
| 16 | 3.95 | O 55% | 0.10 | −0.11 | −0.21 | −0.07 |
| 17 | 4.01 | O 73% | 0.36 | −0.33 | −1.31 | −0.42 |
| 18 | 5.00 | O 67% | −2.72 | −4.85 | 1.36 | −2.07 |
| 19 | 5.85 | O 74% | −1.13 | 0.16 | 1.53 | 0.19 |
| 20 | 6.69 | O 82% | −0.39 | −0.55 | 1.29 | 0.12 |
| 21 | 7.31 | O 87% | 0.12 | −0.10 | 0.81 | 0.28 |
| 22 | 7.73 | O 81% | 0.20 | 0.96 | 0.95 | 0.70 |
| 23 | 7.91 | O 82% | 0.72 | 1.30 | 0.36 | 0.79 |
| 24 | 8.31 | O 82% | −0.33 | 1.35 | 1.10 | 0.71 |
| 25 | 8.55 | O 80% | 0.82 | 2.55 | 0.40 | 1.26 |
| 26 | 8.76 | O 90% | 0.51 | 2.43 | 1.03 | 1.32 |
| 27 | 9.33 | O 87% | 0.81 | 3.02 | 0.71 | 1.51 |
| 28 | 9.96 | O 89% | 0.76 | 1.17 | 0.93 | 0.96 |
| 29 | 10.74 | Li 77% | 1.73 | 1.18 | 0.86 | 1.26 |
| 30 | 11.12 | Li 90% | 1.75 | 0.86 | 0.91 | 1.17 |
| 31 | 12.07 | Li 61% | 1.18 | 0.31 | 0.77 | 0.75 |
| 32 | 12.29 | O 53% | 1.37 | 0.61 | 1.02 | 1.00 |
| 33 | 12.63 | Li 51% | 1.22 | 1.15 | 0.23 | 0.87 |
| 34 | 12.67 | O 82% | 2.75 | 0.33 | 0.40 | 1.16 |
| 35 | 12.84 | O 69% | 2.60 | 0.18 | 0.29 | 1.02 |
| 36 | 13.01 | O 65% | 2.61 | 0.05 | 0.69 | 1.12 |
| 37 | 13.32 | Li 45% | 2.05 | 0.46 | 0.57 | 1.03 |
| 38 | 13.97 | Li 66% | 1.42 | 0.89 | 0.79 | 1.03 |
| 39 | 14.06 | H 68% | −1.07 | −1.64 | −0.67 | −1.13 |
| 40 | 14.26 | H 65% | −0.13 | −0.71 | −0.77 | −0.54 |
| 41 | 14.46 | O 76% | 2.44 | −0.21 | 0.15 | 0.79 |
| 42 | 14.71 | O 71% | 1.90 | 0.00 | 0.51 | 0.80 |
| 43 | 14.77 | O 71% | 2.01 | −0.06 | 0.19 | 0.72 |
| 44 | 14.82 | Li 64% | 0.94 | 0.43 | 1.18 | 0.85 |
| 45 | 14.86 | O 60% | 1.84 | 0.21 | 0.36 | 0.80 |
| 46 | 15.39 | O 50% | 0.86 | 0.22 | 0.62 | 0.57 |
| 47 | 16.59 | Li 70% | 1.42 | 1.20 | 0.68 | 1.10 |
| 48 | 16.71 | Li 76% | 1.00 | 1.21 | 0.85 | 1.02 |
| 49 | 16.99 | Li 77% | 1.15 | 0.45 | 0.98 | 0.86 |
| 50 | 17.39 | Li 77% | 1.21 | 0.90 | 0.96 | 1.02 |
| 51 | 20.63 | H 92% | −0.79 | −1.46 | 1.56 | −0.23 |
| 52 | 21.62 | H 88% | −0.44 | −0.90 | 1.37 | 0.01 |
| 53 | 23.93 | H 96% | 0.86 | 2.21 | −0.20 | 0.96 |
| 54 | 24.22 | H 91% | 0.69 | 2.16 | −0.16 | 0.90 |
| 55 | 25.77 | H 96% | −0.51 | −0.47 | 0.11 | −0.29 |
| 56 | 26.50 | H 94% | 0.26 | 1.08 | 0.06 | 0.47 |
| 57 | 27.07 | H 93% | −0.36 | −0.16 | 0.24 | −0.10 |
| 58 | 27.25 | H 95% | 0.60 | 1.54 | 0.59 | 0.91 |
| 59 | 28.27 | H 97% | −0.27 | 0.17 | 0.44 | 0.11 |
| 60 | 28.28 | H 94% | −0.27 | 0.17 | 0.44 | 0.11 |
| 61 | 29.09 | H 93% | −0.21 | 0.38 | 0.09 | 0.09 |
| 62 | 30.09 | H 96% | 0.45 | 1.17 | 0.32 | 0.64 |
| 63 | 30.23 | H 95% | 0.34 | 1.23 | 0.01 | 0.53 |
| 64 | 30.56 | H 93% | 0.26 | 0.94 | 0.20 | 0.47 |
| 65 | 108.96 | H 94% | −0.14 | −0.56 | 0.04 | −0.22 |
| 66 | 109.00 | H 94% | −0.13 | −0.54 | 0.04 | −0.21 |
| 67 | 109.12 | H 94% | −0.15 | −0.58 | 0.07 | −0.22 |
| 68 | 109.28 | H 94% | −0.14 | −0.58 | 0.07 | −0.22 |
| 69 | 111.61 | H 94% | 0.23 | 0.28 | −0.12 | 0.13 |
| 70 | 111.62 | H 94% | 0.23 | 0.28 | −0.11 | 0.13 |
| 71 | 112.26 | H 94% | 0.20 | 0.21 | −0.05 | 0.12 |
| 72 | 112.29 | H 94% | 0.19 | 0.21 | −0.04 | 0.12 |

Over the whole mesh, with the branches numbered by frequency at each wave vector:

| Branch | Range (THz) | Mean γ | Its standard deviation | Heat capacity at 300 K (k) | Mostly |
| --- | --- | --- | --- | --- | --- |
| 1 | 0.21 to 1.70 | 0.58 | 1.11 | 0.997 | Ag 83% |
| 2 | 0.39 to 1.74 | 0.81 | 0.56 | 0.996 | Ag 86% |
| 3 | 0.54 to 1.99 | 0.79 | 0.52 | 0.994 | Ag 88% |
| 4 | 1.41 to 2.10 | 0.70 | 0.53 | 0.993 | Ag 86% |
| 5 | 1.76 to 2.22 | 0.77 | 0.43 | 0.992 | Ag 89% |
| 6 | 1.89 to 2.32 | 0.91 | 0.45 | 0.990 | Ag 90% |
| 7 | 2.06 to 2.44 | 1.06 | 0.49 | 0.989 | Ag 90% |
| 8 | 2.12 to 2.62 | 1.10 | 0.40 | 0.988 | Ag 85% |
| 9 | 2.38 to 2.80 | 1.03 | 0.46 | 0.986 | Ag 81% |
| 10 | 2.49 to 2.85 | 1.48 | 0.49 | 0.985 | Ag 88% |
| 11 | 2.59 to 2.99 | 1.47 | 0.56 | 0.983 | Ag 86% |
| 12 | 2.68 to 3.09 | 1.31 | 0.37 | 0.982 | Ag 85% |
| 13 | 2.89 to 4.66 | 0.14 | 0.80 | 0.974 | O 55% |
| 14 | 2.97 to 4.80 | −0.02 | 0.71 | 0.968 | O 66% |
| 15 | 3.69 to 5.28 | −0.27 | 1.00 | 0.958 | O 74% |
| 16 | 4.10 to 5.63 | −0.14 | 0.51 | 0.951 | O 72% |
| 17 | 4.17 to 5.90 | 0.17 | 0.73 | 0.944 | O 75% |
| 18 | 4.88 to 6.09 | 0.29 | 0.81 | 0.936 | O 77% |
| 19 | 5.26 to 6.56 | 0.47 | 0.49 | 0.928 | O 79% |
| 20 | 5.85 to 7.01 | 0.76 | 0.39 | 0.914 | O 81% |
| 21 | 6.21 to 7.62 | 0.90 | 0.31 | 0.904 | O 83% |
| 22 | 6.52 to 7.86 | 0.61 | 0.43 | 0.894 | O 82% |
| 23 | 7.19 to 8.15 | 0.67 | 0.27 | 0.884 | O 82% |
| 24 | 7.36 to 8.43 | 0.73 | 0.20 | 0.878 | O 81% |
| 25 | 7.89 to 8.94 | 0.98 | 0.30 | 0.861 | O 80% |
| 26 | 8.07 to 9.21 | 1.04 | 0.23 | 0.853 | O 81% |
| 27 | 8.77 to 9.60 | 0.97 | 0.24 | 0.838 | O 85% |
| 28 | 8.83 to 9.92 | 0.85 | 0.14 | 0.832 | O 85% |
| 29 | 10.45 to 11.05 | 1.06 | 0.15 | 0.785 | Li 70% |
| 30 | 10.59 to 11.15 | 1.06 | 0.14 | 0.779 | Li 75% |
| 31 | 10.92 to 12.07 | 0.92 | 0.12 | 0.762 | Li 54% |
| 32 | 10.95 to 12.27 | 0.76 | 0.12 | 0.754 | O 50% |
| 33 | 11.93 to 12.88 | 0.79 | 0.10 | 0.727 | O 76% |
| 34 | 12.19 to 12.94 | 0.87 | 0.10 | 0.722 | O 77% |
| 35 | 12.67 to 13.37 | 0.93 | 0.16 | 0.703 | O 50% |
| 36 | 12.85 to 13.46 | 0.95 | 0.25 | 0.699 | O 50% |
| 37 | 13.32 to 13.94 | 0.76 | 0.21 | 0.684 | Li 59% |
| 38 | 13.53 to 14.06 | 0.61 | 0.31 | 0.676 | Li 56% |
| 39 | 13.98 to 14.50 | 0.55 | 0.32 | 0.661 | O 38% |
| 40 | 14.14 to 14.69 | 0.68 | 0.26 | 0.653 | O 45% |
| 41 | 14.46 to 15.05 | 0.60 | 0.29 | 0.641 | O 58% |
| 42 | 14.59 to 15.28 | 0.66 | 0.23 | 0.636 | O 62% |
| 43 | 14.76 to 15.88 | 0.63 | 0.17 | 0.628 | O 57% |
| 44 | 14.83 to 15.91 | 0.59 | 0.19 | 0.622 | O 50% |
| 45 | 14.95 to 16.36 | 0.63 | 0.19 | 0.609 | O 43% |
| 46 | 15.28 to 16.65 | 0.62 | 0.21 | 0.598 | O 41% |
| 47 | 16.38 to 16.94 | 0.80 | 0.26 | 0.572 | Li 62% |
| 48 | 16.60 to 17.04 | 0.94 | 0.12 | 0.566 | Li 69% |
| 49 | 17.00 to 17.95 | 0.76 | 0.17 | 0.544 | Li 66% |
| 50 | 17.33 to 18.18 | 0.67 | 0.30 | 0.534 | Li 59% |
| 51 | 18.32 to 22.02 | 0.00 | 0.16 | 0.449 | H 77% |
| 52 | 18.93 to 22.05 | 0.10 | 0.11 | 0.436 | H 74% |
| 53 | 23.97 to 25.74 | 0.71 | 0.18 | 0.307 | H 95% |
| 54 | 24.16 to 25.87 | 0.65 | 0.19 | 0.304 | H 93% |
| 55 | 25.77 to 26.14 | 0.03 | 0.28 | 0.280 | H 94% |
| 56 | 26.02 to 26.70 | 0.34 | 0.20 | 0.270 | H 94% |
| 57 | 26.67 to 27.24 | 0.44 | 0.18 | 0.257 | H 95% |
| 58 | 26.82 to 27.82 | 0.38 | 0.17 | 0.248 | H 95% |
| 59 | 27.66 to 28.59 | 0.08 | 0.07 | 0.232 | H 94% |
| 60 | 27.76 to 28.66 | −0.01 | 0.05 | 0.227 | H 94% |
| 61 | 29.00 to 29.79 | 0.48 | 0.12 | 0.205 | H 95% |
| 62 | 29.44 to 30.35 | 0.60 | 0.03 | 0.195 | H 95% |
| 63 | 30.28 to 30.96 | 0.48 | 0.03 | 0.181 | H 94% |
| 64 | 30.52 to 31.01 | 0.50 | 0.02 | 0.179 | H 94% |
| 65 | 108.97 to 109.11 | −0.21 | 0.00 | 0.000 | H 94% |
| 66 | 109.00 to 109.13 | −0.21 | 0.00 | 0.000 | H 94% |
| 67 | 109.07 to 109.38 | −0.21 | 0.01 | 0.000 | H 94% |
| 68 | 109.11 to 109.39 | −0.21 | 0.01 | 0.000 | H 94% |
| 69 | 111.61 to 111.95 | 0.13 | 0.00 | 0.000 | H 94% |
| 70 | 111.63 to 112.04 | 0.13 | 0.00 | 0.000 | H 94% |
| 71 | 112.02 to 112.29 | 0.12 | 0.00 | 0.000 | H 94% |
| 72 | 112.05 to 112.30 | 0.12 | 0.00 | 0.000 | H 94% |

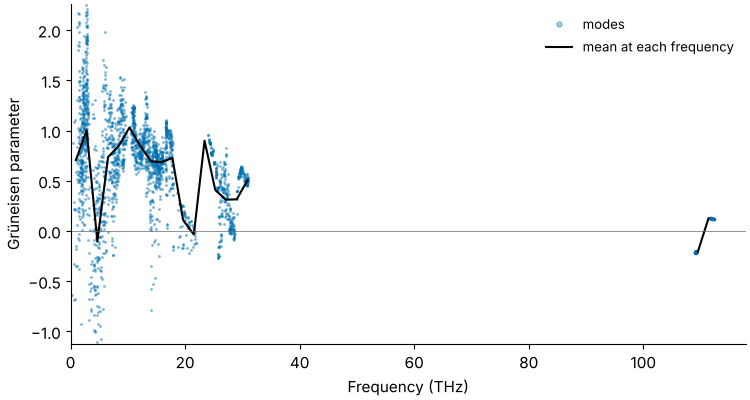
The volume Grüneisen parameters of 2,500 modes of S3 picked at random from the mesh, of which 21 lie outside the plot. A positive one softens as the crystal swells. Modes with a negative one hold 9.9% of the heat capacity at 300 K.

#### Expansion to first order

Warming at a fixed cell builds up a thermal pressure, positive in compression, whose slope with temperature is Σ c·γᵢ/V over the modes, where c is a mode's heat capacity. Letting the cell yield turns that into α = S·Σ c·γ/V. At 300 K, Cv = 1.8633 k per atom and V = 9.734 Å³ per atom, so Cv/V = 2.6430 MPa/K.

| Direction | γ, weighted by heat capacity | Thermal pressure's slope (MPa/K) | α (10⁻⁶/K) |
| --- | --- | --- | --- |
| xx | 0.593 | 1.566 | 6.01 |
| yy | 0.676 | 1.786 | 7.97 |
| zz | 0.842 | 2.224 | 46.75 |
| yz | 0.000 | 0.000 | 0.00 |
| xz | −0.190 | −0.503 | −46.90 |
| xy | 0.000 | 0.000 | 0.00 |

The first three add up to a volume coefficient of 60.7×10⁻⁶/K, and the shears are engineering strains. The tensor's principal values are −4.7, 8.0, 57.4×10⁻⁶/K. Zero-point motion alone swells the static cell by 1.69% in volume. The heat capacity at constant pressure adds T·V·α·C·α, which is 0.0320 k per atom at 300 K.

| T (K) | γ = αBV/Cv | α along a (10⁻⁶/K) | along b | along c | α volume | Volume over the static one (%) | Cp (J/(K mol of atoms)) |
| --- | --- | --- | --- | --- | --- | --- | --- |
| 30 | 1.118 | −1.62 | −3.05 | 17.05 | 10.90 | 1.705 | 1.879 |
| 40 | 1.081 | −1.95 | −2.78 | 22.73 | 15.81 | 1.718 | 2.819 |
| 50 | 1.041 | −2.24 | −2.38 | 27.05 | 19.62 | 1.736 | 3.637 |
| 75 | 0.966 | −2.64 | −0.97 | 34.53 | 26.93 | 1.794 | 5.384 |
| 100 | 0.919 | −2.27 | 0.75 | 39.39 | 33.02 | 1.869 | 6.954 |
| 125 | 0.882 | −1.27 | 2.26 | 42.97 | 38.41 | 1.959 | 8.436 |
| 150 | 0.853 | 0.01 | 3.46 | 45.84 | 43.14 | 2.061 | 9.819 |
| 200 | 0.808 | 2.54 | 5.25 | 50.30 | 50.78 | 2.297 | 12.234 |
| 250 | 0.777 | 4.54 | 6.69 | 53.49 | 56.47 | 2.566 | 14.191 |
| 300 | 0.755 | 6.00 | 7.97 | 55.77 | 60.73 | 2.859 | 15.758 |
| 350 | 0.739 | 7.05 | 9.10 | 57.41 | 63.97 | 3.171 | 17.009 |
| 400 | 0.727 | 7.83 | 10.07 | 58.60 | 66.45 | 3.497 | 18.011 |
| 450 | 0.718 | 8.40 | 10.90 | 59.49 | 68.37 | 3.835 | 18.821 |
| 500 | 0.712 | 8.85 | 11.58 | 60.16 | 69.89 | 4.180 | 19.485 |

Under 30 K the mesh is too coarse for the few modes that count. By 600 K the strain from warming has passed 1.7% in the mean or 3% in one direction, and a theory of first order gives no value.

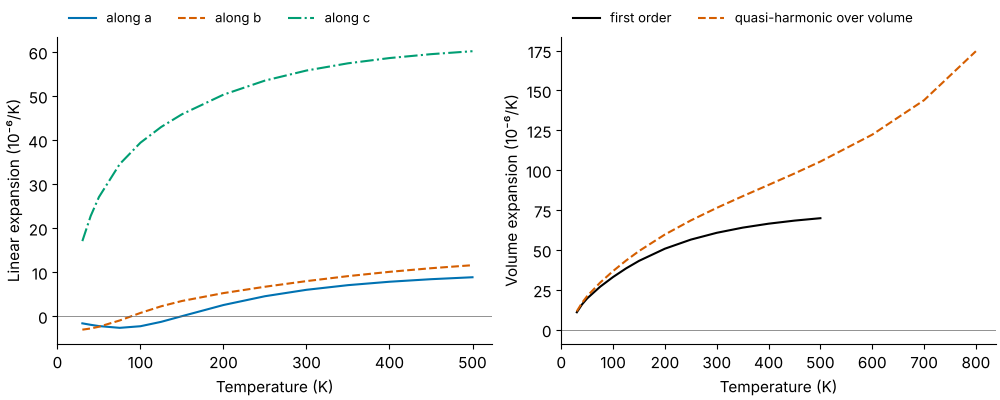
The coefficients of thermal expansion of S3, along the conventional cell's axes to first order (left) and of its volume (right). The first-order curves end before the strain from warming passes 1.7% in the mean or 3% in one direction. The quasi-harmonic curve ends where its least free energy leaves the volumes in the fit, or at 1,000 K.

#### The quasi-harmonic approximation over volume

At each of these volumes the cell's shape and the atoms were relaxed in the static potential, and the phonons were calculated again. Energies are in meV per atom, the static one being measured from the static minimum.

| Change (%) | Volume (Å³/atom) | Static energy | Static pressure (GPa) | Lowest mode (THz) | Mean (THz) | Phonons' free energy at 0 K | 300 K | 600 K | 900 K | In the fit |
| --- | --- | --- | --- | --- | --- | --- | --- | --- | --- | --- |
| −3.5 | 9.393 | −0.30 | 0.111 | 0.27 | 23.701 | 147.03 | 120.17 | 45.10 | −61.28 | no |
| −2.0 | 9.539 | 0.42 | 0.699 | 0.19 | 23.744 | 147.30 | 120.07 | 44.49 | −62.50 | yes |
| −1.0 | 9.636 | 0.10 | 0.341 | 0.21 | 23.691 | 146.97 | 119.56 | 43.63 | −63.73 | yes |
| 0.0 | 9.734 | 0.00 | 0.000 | 0.21 | 23.638 | 146.64 | 119.00 | 42.69 | −65.10 | yes |
| 1.0 | 9.831 | 0.10 | −0.317 | 0.21 | 23.585 | 146.31 | 118.44 | 41.72 | −66.51 | yes |
| 2.0 | 9.928 | 0.38 | −0.611 | 0.21 | 23.531 | 145.98 | 117.87 | 40.75 | −67.92 | yes |
| 3.5 | 10.074 | 1.13 | −1.019 | 0.21 | 23.452 | 145.48 | 117.02 | 39.29 | −70.05 | yes |
| 5.0 | 10.220 | 2.22 | −1.379 | 0.21 | 23.376 | 145.01 | 116.24 | 37.94 | −72.01 | yes |
| 7.0 | 10.415 | 4.17 | −1.810 | 0.20 | 23.273 | 144.37 | 115.03 | 35.82 | −75.11 | yes |
| 9.5 | 10.658 | 7.26 | −2.250 | 0.19 | 23.151 | 143.62 | 113.61 | 33.31 | −78.80 | yes |

Modes that are imaginary or under 0.1 THz are left out of the sums, and take their entropy with them. So the fit uses the longest run of volumes round the static one in which a real lowest mode keeps a third of its frequency, the share that is left out changes by under 0.05%, the cell relaxed, and the results lie on smooth curves.

The static energy is fitted by a third-order Birch–Murnaghan curve, which gives the calculated pressures within 0.01 GPa, and the phonons' free energy by a parabola, which misses it at 300 K by at most 0.041 meV per atom. Their sum F is least at the equilibrium volume. There B = V·∂²F/∂V², α = (∂s/∂V)/B with s the entropy, and Cp = Cv + T·V·B·α².

| T (K) | Volume (Å³/atom) | B (GPa) | α volume (10⁻⁶/K) | The same to first order | Cp (J/(K mol of atoms)) |
| --- | --- | --- | --- | --- | --- |
| 0 | 9.9029 | 30.0 | 0.0 | 0.0 | 0.000 |
| 50 | 9.9074 | 29.8 | 21.1 | 19.6 | 3.694 |
| 75 | 9.9135 | 29.6 | 29.5 | 26.9 | 5.450 |
| 100 | 9.9219 | 29.4 | 36.8 | 33.0 | 7.032 |
| 125 | 9.9317 | 29.1 | 43.3 | 38.4 | 8.524 |
| 150 | 9.9432 | 28.8 | 49.3 | 43.1 | 9.916 |
| 200 | 9.9706 | 28.0 | 59.7 | 50.8 | 12.345 |
| 250 | 10.0025 | 27.3 | 68.5 | 56.5 | 14.316 |
| 300 | 10.0389 | 26.4 | 76.4 | 60.7 | 15.902 |
| 350 | 10.0792 | 25.5 | 83.7 | 64.0 | 17.178 |
| 400 | 10.1231 | 24.6 | 90.8 | 66.4 | 18.216 |
| 450 | 10.1710 | 23.6 | 97.9 | 68.4 | 19.077 |
| 500 | 10.2230 | 22.5 | 105.4 | 69.9 | 19.808 |
| 600 | 10.3397 | 20.3 | 122.3 | none | 21.038 |
| 700 | 10.4777 | 18.0 | 143.9 | none | 22.155 |
| 800 | 10.6448 | 15.3 | 174.6 | none | 23.377 |

By 900 K the least free energy has left the volumes in the fit, and no value is given.

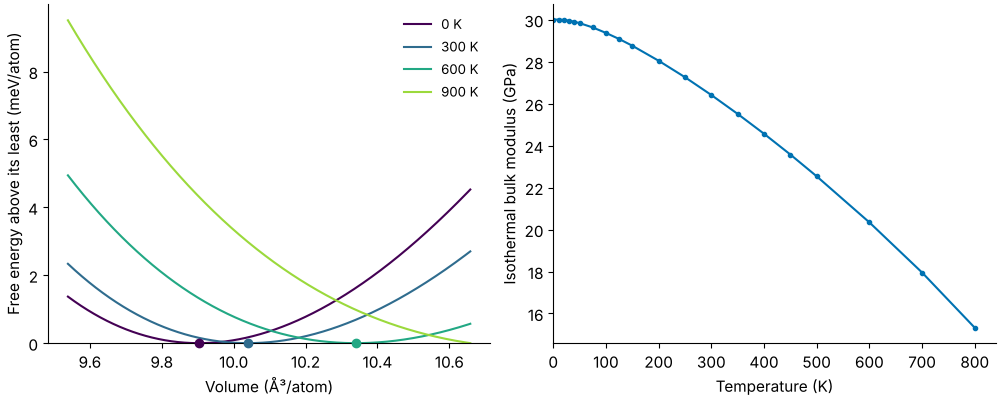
The fitted quasi-harmonic free energy of S3 against volume, each curve measured from its own lowest value, with a dot on each minimum that lies inside the range (left). The bulk modulus is the curvature at the minimum (right).

#### Error bars

The first-order calculation was repeated with a supercell of 240 atoms, a mesh of 8×6×6 and strains of ±1.0%. Its lowest mode is 0.20 THz. At 300 K the two runs give the following.

| Run | α along a (10⁻⁶/K) | along b | along c | α volume | γ = αBV/Cv | Static B (GPa) | Cp (J/(K mol of atoms)) | Entropy (J/(K mol of atoms)) |
| --- | --- | --- | --- | --- | --- | --- | --- | --- |
| Main | 6.00 | 7.97 | 55.77 | 60.73 | 0.75 | 32.85 | 15.76 | 17.89 |
| Repeated | 7.42 | 9.88 | 56.24 | 63.69 | 0.79 | 32.76 | 15.78 | 17.89 |

The fit over volume was repeated without an outer volume.

| Fit | B (GPa) | α volume (10⁻⁶/K) |
| --- | --- | --- |
| All volumes | 26.41 | 76.36 |
| Without the smallest | 26.56 | 76.34 |
| Without the largest | 26.33 | 76.74 |

The potential was tested against r²SCAN+rVV10 in a cell of 24 atoms of S3, at rest and with every atom moved at random by about 0.06 Å along each axis, one way and then the opposite way. The part of the forces that changes sign is harmonic, and the part that keeps its sign is anharmonic.

| Part | DFT's rms force (eV/Å) | The potential's over DFT's, by least squares | Rms miss |
| --- | --- | --- | --- |
| Harmonic | 1.8319 | 1.02 | 2% |
| Anharmonic | 0.5725 | 1.02 | 2% |

Scaling each set of constants to match DFT gives a further row. The expansion goes as the cubic constants over the square of the harmonic ones, γ as their plain ratio, B as the harmonic ones, and the entropy as −1.5R times their logarithm.

| Value | Source | Arithmetic | Change |
| --- | --- | --- | --- |
| Volume expansion, first order (10⁻⁶/K) | supercell, mesh and strain | 63.69 − 60.73 | 2.96 |
| Volume expansion, first order (10⁻⁶/K) | the two theories | 76.36 − 60.73 | 15.63 |
| Volume expansion, first order (10⁻⁶/K) | the potential against DFT | 60.73 × (1.02²/1.02 − 1) | 1.21 |
| Volume expansion, quasi-harmonic over volume (10⁻⁶/K) | the two theories | 60.73 − 76.36 | −15.63 |
| Volume expansion, quasi-harmonic over volume (10⁻⁶/K) | the fit's range | 76.74 − 76.36 | 0.38 |
| Volume expansion, quasi-harmonic over volume (10⁻⁶/K) | the potential against DFT | 76.36 × (1.02²/1.02 − 1) | 1.53 |
| Grüneisen parameter, αBV/Cv | supercell, mesh and strain | 0.79 − 0.75 | 0.04 |
| Grüneisen parameter, αBV/Cv | the two theories | 15.63 × 0.0124, which is BV/Cv in 10⁶ K | 0.19 |
| Grüneisen parameter, αBV/Cv | the potential against DFT | 0.75 × (1.02/1.02 − 1) | 0.00 |
| Cp (J/(K mol of atoms)) | supercell, mesh and strain | 15.78 − 15.76 | 0.02 |
| Cp (J/(K mol of atoms)) | the expansion's bar | 2 × 15.95/70.09 × 0.27, which is Cp − Cv; 70.09 is the sum of the principal expansions without their signs | 0.12 |
| Vibrational entropy (J/(K mol of atoms)) | supercell, mesh and strain | 17.89 − 17.89 | 0.00 |
| Vibrational entropy (J/(K mol of atoms)) | the potential against DFT | 1.5R × ln 1.02 | 0.25 |
| Static bulk modulus (GPa) | supercell, mesh and strain | 32.76 − 32.85 | −0.09 |
| Static bulk modulus (GPa) | the potential against DFT | 32.85 × (1/1.02 − 1) | −0.64 |
| Bulk modulus, quasi-harmonic over volume (GPa) | the fit's range | 26.56 − 26.41 | 0.15 |
| Bulk modulus, quasi-harmonic over volume (GPa) | the potential against DFT | 26.41 × (1/1.02 − 1) | −0.52 |

A value's bar is the root of the sum of the squares of its changes, and at least one in the last place that is printed.

### The polymorph's values

| At 300 K | Value | Error bar | The bar covers |
| --- | --- | --- | --- |
| Volume expansion, first order (10⁻⁶/K) | 60.7 | ±16.0 | supercell, mesh and strain; the two theories; the potential against DFT |
| Volume expansion, quasi-harmonic over volume (10⁻⁶/K) | 76.4 | ±15.7 | the two theories; the fit's range; the potential against DFT |
| Grüneisen parameter, αBV/Cv | 0.75 | ±0.19 | supercell, mesh and strain; the two theories; the potential against DFT |
| Cp (J/(K mol of atoms)) | 15.76 | ±0.12 | supercell, mesh and strain; the expansion's bar |
| Vibrational entropy (J/(K mol of atoms)) | 17.89 | ±0.25 | supercell, mesh and strain; the potential against DFT |
| Static bulk modulus (GPa) | 32.9 | ±0.6 | supercell, mesh and strain; the potential against DFT |
| Bulk modulus, quasi-harmonic over volume (GPa) | 26.4 | ±0.5 | the fit's range; the potential against DFT |
| Cp (J/(g K)) | 0.635 | ±0.005 | supercell, mesh and strain; the expansion's bar |
| Debye temperature of the hot limit, from the mean square frequency (K) | 2458 | not calculated | nothing |

The linear expansion of S3 at 300 K, to first order and in 10⁻⁶/K, is:

| Run | Along a | Along b | Along c | Least principal value | Middle | Greatest |
| --- | --- | --- | --- | --- | --- | --- |
| Main | 6.0 | 8.0 | 55.8 | −4.7 | 8.0 | 57.4 |
| Repeated with other settings | 7.4 | 9.9 | 56.2 | −4.7 | 9.9 | 58.5 |

As a test, six supercells were drawn from the harmonic phonons' own distribution of displacements, with zero-point motion. This is the rms force that the harmonic constants miss in them, as a share of the whole, at the first of 100, 300 and 600 K where it passes 40%. A large share need not shift an element's mean frequency much.

| T (K) | All atoms of S3 | H | Li | O | Ag |
| --- | --- | --- | --- | --- | --- |
| 100 | 49% | 49% | 27% | 49% | 20% |

No bar covers anharmonicity beyond the quasi-harmonic level or the functional's error. The test against DFT enters only as overall ratios of the forces in a fixed cell, and strains nothing, so the potential's error can be far over these bars, most of all in the bulk modulus. In S3 49% of the rms force at 100 K isn't harmonic, so its values at that temperature and above are rough. No separate long-range electric term is added to the phonons, so the splitting of longitudinal from transverse optical modes is missing at Γ and rough near it. Values above room temperature assume that the phase survives.

## Thermal conductivity of the lattice of polymorph S3

The phonons here are calculated in the learned interatomic potential that was used for the structure search.

Phonons carry heat in two ways. Each mode travels as a particle until it is scattered, which gives κ = Σ c·v·v·τ/V from its heat capacity c, group velocity v and lifetime τ. Where branches lie closer together than their widths, heat also passes between them like a wave. That second part, the coherence, comes from the terms of the Green–Kubo formula that join two different branches at one wave vector, each weighted by a Lorentzian of their difference in frequency with the sum of their widths. It is negligible in simple crystals, but its share grows with temperature, and it can dominate in large or soft cells. Both need the modes' widths, and so the cubic part of the energy.

### Polymorph S3

The structure (24 atoms in the primitive cell) is at rest in the potential, and its harmonic constants come from a supercell of 528 atoms.

#### How anharmonic it is

Six supercells were drawn at each temperature from the harmonic phonons' own distribution of displacements, with zero-point motion and without modes under 0.3 THz. The measure is the rms of the force that the harmonic constants miss, over the rms of the whole force. Perturbation theory is taken here to be rough where that passes 0.4.

| T (K) | All atoms | H | Li | O | Ag |
| --- | --- | --- | --- | --- | --- |
| 100 | 0.485 | 0.491 | 0.274 | 0.490 | 0.200 |
| 300 | 0.511 | 0.521 | 0.344 | 0.514 | 0.256 |
| 600 | 0.572 | 0.585 | 0.461 | 0.576 | 0.368 |

#### Third-order force constants

Each atom of the primitive cell was moved by ±0.03 Å along each axis, together with each atom within 4.55 Å of it, in a supercell of 192 atoms. That took 34,848 supercells. From the force F on a third atom, Φ = −[F(+,+) − F(+,−) − F(−,+) + F(−,−)]/(4h²), where h is the step. The constants were kept for the 19,296 ordered sets of three atoms, the first in the primitive cell, that all lie within that range of one another. They should not depend on the order of the three, and averaging over the orders changed them by 0.36%. They should also sum to zero over any one atom, since moving the whole crystal costs nothing. The cut-off breaks that rule slightly, and restoring it changed them by 0.26%.

#### Widths

A mode decays into two others, or merges with one, at a rate given by the golden rule, and its width is that rate over 2π. The sum runs over a mesh of 252 wave vectors, of which 88 are distinct, with tetrahedra for the conservation of energy. Natural isotopes add a width that doesn't depend on temperature. Widths here are full widths in THz, and a lifetime is τ = 1/(2π × width). These are the optical modes at Γ. The rule fails for a mode that is wider than its frequency, and overstates the isotopes' width in a flat branch. No separate long-range electric term is added to the phonons, so the splitting of longitudinal from transverse optical modes is missing at Γ and rough near it.

| Mode | THz | Width at 100 K | 300 K | 600 K | From isotopes | Lifetime at 300 K (ps) |
| --- | --- | --- | --- | --- | --- | --- |
| 4 | 1.40 | 0.0063 | 0.0255 | 0.0544 | 0.0001 | 6.21 |
| 5 | 1.99 | 0.0037 | 0.0158 | 0.0349 | 0.0004 | 9.80 |
| 6 | 2.08 | 0.0053 | 0.0215 | 0.0456 | 0.0003 | 7.31 |
| 7 | 2.32 | 0.0045 | 0.0169 | 0.0359 | 0.0005 | 9.11 |
| 8 | 2.35 | 0.0031 | 0.0171 | 0.0390 | 0.0004 | 9.13 |
| 9 | 2.55 | 0.0085 | 0.0476 | 0.1103 | 0.0006 | 3.30 |
| 10 | 2.60 | 0.0073 | 0.0371 | 0.0841 | 0.0003 | 4.25 |
| 11 | 2.79 | 0.0062 | 0.0221 | 0.0459 | 0.0012 | 6.84 |
| 12 | 2.90 | 0.0084 | 0.0298 | 0.0627 | 0.0016 | 5.06 |
| 13 | 3.42 | 0.0427 | 0.1654 | 0.3568 | 0.0001 | 0.961 |
| 14 | 3.60 | 0.0231 | 0.0915 | 0.1972 | 0.0001 | 1.74 |
| 15 | 3.90 | 0.0178 | 0.0756 | 0.1624 | 0.0001 | 2.10 |
| 16 | 3.95 | 0.0073 | 0.0285 | 0.0596 | 0.0002 | 5.55 |
| 17 | 4.01 | 0.0347 | 0.1278 | 0.2747 | 0.0002 | 1.24 |
| 18 | 5.00 | 0.0558 | 0.2296 | 0.5034 | 0.0005 | 0.692 |
| 19 | 5.85 | 0.0590 | 0.2211 | 0.4789 | 0.0007 | 0.718 |
| 20 | 6.69 | 0.0846 | 0.2952 | 0.6210 | 0.0005 | 0.538 |
| 21 | 7.31 | 0.0353 | 0.1743 | 0.3945 | 0.0007 | 0.909 |
| 22 | 7.73 | 0.0483 | 0.1814 | 0.3874 | 0.0012 | 0.872 |
| 23 | 7.91 | 0.0512 | 0.1738 | 0.3658 | 0.0008 | 0.912 |
| 24 | 8.31 | 0.0993 | 0.3448 | 0.7335 | 0.0005 | 0.461 |
| 25 | 8.55 | 0.1041 | 0.3326 | 0.6865 | 0.0019 | 0.476 |
| 26 | 8.76 | 0.1222 | 0.3721 | 0.7671 | 0.0008 | 0.427 |
| 27 | 9.33 | 0.1402 | 0.4360 | 0.9086 | 0.0012 | 0.364 |
| 28 | 9.96 | 0.0901 | 0.2908 | 0.6097 | 0.0000 | 0.547 |
| 29 | 10.74 | 0.1445 | 0.5108 | 1.0780 | 0.0994 | 0.261 |
| 30 | 11.12 | 0.1388 | 0.4396 | 0.9037 | 0.1167 | 0.286 |
| 31 | 12.07 | 0.0932 | 0.3046 | 0.6654 | 0.0190 | 0.492 |
| 32 | 12.29 | 0.1113 | 0.3429 | 0.7079 | 0.0032 | 0.460 |
| 33 | 12.63 | 0.1300 | 0.4338 | 0.9421 | 0.0081 | 0.360 |
| 34 | 12.67 | 0.1482 | 0.4881 | 1.0043 | 0.0070 | 0.321 |
| 35 | 12.84 | 0.1251 | 0.4292 | 0.8895 | 0.0090 | 0.363 |
| 36 | 13.01 | 0.2256 | 0.7141 | 1.4654 | 0.0181 | 0.217 |
| 37 | 13.32 | 0.1511 | 0.4140 | 0.8419 | 0.0416 | 0.349 |
| 38 | 13.97 | 0.1806 | 0.4682 | 0.9414 | 0.0953 | 0.282 |
| 39 | 14.06 | 0.3281 | 0.9754 | 2.1085 | 0.0041 | 0.162 |
| 40 | 14.26 | 0.2943 | 0.8143 | 1.7462 | 0.0057 | 0.194 |
| 41 | 14.46 | 0.2291 | 0.5522 | 1.0857 | 0.0038 | 0.286 |
| 42 | 14.71 | 0.1717 | 0.4027 | 0.7851 | 0.0105 | 0.385 |
| 43 | 14.77 | 0.1539 | 0.3877 | 0.7740 | 0.0086 | 0.402 |
| 44 | 14.82 | 0.1740 | 0.4561 | 0.9193 | 0.0474 | 0.316 |
| 45 | 14.86 | 0.2086 | 0.5114 | 1.0069 | 0.0196 | 0.300 |
| 46 | 15.39 | 0.1597 | 0.3775 | 0.7400 | 0.0399 | 0.381 |
| 47 | 16.59 | 0.1746 | 0.3897 | 0.7599 | 0.2899 | 0.234 |
| 48 | 16.71 | 0.1474 | 0.3461 | 0.6893 | 0.3419 | 0.231 |
| 49 | 16.99 | 0.1653 | 0.3829 | 0.7660 | 0.0769 | 0.346 |
| 50 | 17.39 | 0.2131 | 0.4412 | 0.8501 | 0.2362 | 0.235 |
| 51 | 20.63 | 0.9480 | 2.1189 | 4.1536 | 0.0085 | 0.0748 |
| 52 | 21.62 | 0.9197 | 1.8883 | 3.5808 | 0.0072 | 0.0840 |
| 53 | 23.93 | 0.6183 | 1.7160 | 3.4862 | 0.0000 | 0.0927 |
| 54 | 24.22 | 0.5998 | 1.4450 | 2.8517 | 0.0186 | 0.109 |
| 55 | 25.77 | 0.3220 | 0.9538 | 1.9671 | 0.0036 | 0.166 |
| 56 | 26.50 | 0.4323 | 0.9696 | 1.8661 | 0.0404 | 0.158 |
| 57 | 27.07 | 0.5382 | 1.0783 | 2.0101 | 0.0187 | 0.145 |
| 58 | 27.25 | 1.0839 | 1.7991 | 3.1789 | 0.0171 | 0.0876 |
| 59 | 28.27 | 0.5269 | 1.1405 | 2.1479 | 0.0263 | 0.136 |
| 60 | 28.28 | 0.6641 | 1.3836 | 2.5849 | 0.0358 | 0.112 |
| 61 | 29.09 | 0.6500 | 1.3526 | 2.5172 | 0.0435 | 0.114 |
| 62 | 30.09 | 0.5688 | 0.9389 | 1.6324 | 0.0270 | 0.165 |
| 63 | 30.23 | 0.3670 | 0.6209 | 1.0864 | 0.0089 | 0.253 |
| 64 | 30.56 | 0.2982 | 0.5410 | 0.9641 | 0.0651 | 0.263 |
| 65 | 108.96 | 0.0220 | 0.0898 | 0.1947 | the rule fails | none |
| 66 | 109.00 | 0.0098 | 0.0505 | 0.1145 | the rule fails | none |
| 67 | 109.12 | 0.0030 | 0.0130 | 0.0285 | the rule fails | none |
| 68 | 109.28 | 0.0095 | 0.0334 | 0.0700 | the rule fails | none |
| 69 | 111.61 | 0.0469 | 0.1237 | 0.2406 | 0.7340 | 0.186 |
| 70 | 111.62 | 0.0463 | 0.1219 | 0.2368 | 3.3979 | 0.0452 |
| 71 | 112.26 | 0.0490 | 0.1143 | 0.2144 | the rule fails | none |
| 72 | 112.29 | 0.0561 | 0.1295 | 0.2421 | the rule fails | none |

Over the whole mesh at 300 K, with the branches numbered by frequency and the means weighted by heat capacity:

| Branch | Mean THz | Heat capacity (kJ/(m³ K)) | Mean speed (km/s) | Mean width (THz) | Particle conductivity (mW/(m K)) |
| --- | --- | --- | --- | --- | --- |
| 1 | 1.21 | 58.7 | 1.293 | 0.0178 | 475.4 |
| 2 | 1.37 | 58.6 | 1.157 | 0.0172 | 432.2 |
| 3 | 1.61 | 58.5 | 1.065 | 0.0189 | 306.1 |
| 4 | 1.82 | 58.7 | 0.881 | 0.0200 | 204.2 |
| 5 | 2.00 | 58.6 | 0.517 | 0.0213 | 55.0 |
| 6 | 2.12 | 58.5 | 0.613 | 0.0214 | 76.4 |
| 7 | 2.26 | 58.5 | 0.514 | 0.0232 | 48.7 |
| 8 | 2.38 | 58.4 | 0.606 | 0.0295 | 56.5 |
| 9 | 2.58 | 58.3 | 0.612 | 0.0361 | 49.1 |
| 10 | 2.69 | 58.2 | 0.484 | 0.0352 | 30.6 |
| 11 | 2.80 | 58.1 | 0.449 | 0.0418 | 19.6 |
| 12 | 2.88 | 58.1 | 0.443 | 0.0472 | 16.8 |
| 13 | 3.47 | 57.6 | 1.870 | 0.0996 | 139.7 |
| 14 | 3.89 | 57.2 | 2.108 | 0.1321 | 133.8 |
| 15 | 4.50 | 56.6 | 1.863 | 0.1819 | 75.5 |
| 16 | 4.86 | 56.2 | 1.683 | 0.1748 | 63.6 |
| 17 | 5.21 | 55.8 | 1.792 | 0.1824 | 66.2 |
| 18 | 5.55 | 55.4 | 1.562 | 0.1891 | 47.9 |
| 19 | 5.94 | 54.8 | 1.447 | 0.1957 | 38.8 |
| 20 | 6.49 | 54.1 | 1.470 | 0.2103 | 45.2 |
| 21 | 6.91 | 53.4 | 1.553 | 0.1876 | 41.1 |
| 22 | 7.27 | 52.9 | 1.194 | 0.2136 | 23.8 |
| 23 | 7.64 | 52.3 | 1.194 | 0.2155 | 22.9 |
| 24 | 7.84 | 51.9 | 1.109 | 0.2213 | 17.7 |
| 25 | 8.44 | 50.9 | 1.104 | 0.2829 | 14.0 |
| 26 | 8.69 | 50.4 | 1.138 | 0.2987 | 14.5 |
| 27 | 9.18 | 49.5 | 0.799 | 0.3183 | 6.1 |
| 28 | 9.37 | 49.2 | 0.889 | 0.2877 | 8.5 |
| 29 | 10.79 | 46.4 | 0.630 | 0.5316 | 2.4 |
| 30 | 10.95 | 46.0 | 0.583 | 0.5667 | 3.1 |
| 31 | 11.42 | 45.1 | 1.351 | 0.4140 | 15.7 |
| 32 | 11.65 | 44.6 | 1.325 | 0.3794 | 12.9 |
| 33 | 12.41 | 43.0 | 1.025 | 0.5484 | 5.6 |
| 34 | 12.57 | 42.7 | 0.821 | 0.4921 | 4.0 |
| 35 | 13.07 | 41.6 | 0.816 | 0.5207 | 3.2 |
| 36 | 13.20 | 41.3 | 0.731 | 0.5605 | 2.4 |
| 37 | 13.60 | 40.4 | 0.731 | 0.7034 | 2.0 |
| 38 | 13.80 | 40.0 | 0.641 | 0.7465 | 1.5 |
| 39 | 14.22 | 39.1 | 0.753 | 0.6133 | 2.8 |
| 40 | 14.43 | 38.6 | 0.697 | 0.5685 | 2.4 |
| 41 | 14.76 | 37.9 | 0.746 | 0.5223 | 2.8 |
| 42 | 14.88 | 37.6 | 0.768 | 0.4925 | 3.6 |
| 43 | 15.11 | 37.1 | 0.970 | 0.5889 | 4.0 |
| 44 | 15.26 | 36.8 | 1.133 | 0.6265 | 5.2 |
| 45 | 15.63 | 36.0 | 1.388 | 0.6554 | 7.0 |
| 46 | 15.92 | 35.3 | 1.353 | 0.6106 | 7.9 |
| 47 | 16.63 | 33.8 | 0.654 | 0.9475 | 2.2 |
| 48 | 16.78 | 33.5 | 0.519 | 0.7146 | 1.1 |
| 49 | 17.41 | 32.1 | 0.952 | 0.6337 | 2.9 |
| 50 | 17.68 | 31.6 | 1.066 | 0.7436 | 4.1 |
| 51 | 20.08 | 26.6 | 3.218 | 1.5333 | 11.1 |
| 52 | 20.51 | 25.7 | 3.004 | 1.4530 | 10.3 |
| 53 | 24.86 | 18.2 | 1.857 | 1.5824 | 2.6 |
| 54 | 25.01 | 17.9 | 1.686 | 1.4501 | 2.4 |
| 55 | 25.96 | 16.5 | 0.502 | 1.1087 | 0.3 |
| 56 | 26.38 | 15.9 | 0.790 | 1.1430 | 0.6 |
| 57 | 26.92 | 15.2 | 0.925 | 1.2862 | 0.6 |
| 58 | 27.28 | 14.7 | 1.031 | 1.3072 | 0.8 |
| 59 | 28.02 | 13.7 | 0.940 | 1.1937 | 0.7 |
| 60 | 28.25 | 13.4 | 1.030 | 1.2644 | 0.7 |
| 61 | 29.36 | 12.1 | 0.816 | 0.9590 | 0.6 |
| 62 | 29.85 | 11.6 | 0.903 | 0.8833 | 0.6 |
| 63 | 30.68 | 10.7 | 0.580 | 0.8087 | 0.3 |
| 64 | 30.79 | 10.6 | 0.467 | 0.8543 | 0.2 |
| 65 | 109.05 | 0.0 | 0.139 | the rule fails | 0.0 |
| 66 | 109.08 | 0.0 | 0.156 | the rule fails | 0.0 |
| 67 | 109.18 | 0.0 | 0.253 | the rule fails | 0.0 |
| 68 | 109.24 | 0.0 | 0.212 | the rule fails | 0.0 |
| 69 | 111.75 | 0.0 | 0.413 | 3.3201 | 0.0 |
| 70 | 111.80 | 0.0 | 0.452 | 2.4200 | 0.0 |
| 71 | 112.17 | 0.0 | 0.312 | the rule fails | 0.0 |
| 72 | 112.20 | 0.0 | 0.284 | the rule fails | 0.0 |

The heat capacity comes to 2.64 MJ/(m³ K), and the last column to 2.66 W/(m K). The mean mode moves at 1.08 km/s and has a width of 0.37 THz, against a mean spacing between branches of 112.30/72 = 1.6 THz. Weighted by the particle conductivity, the median speed is 2.05 km/s, the median lifetime 7.6 ps and the median mean free path 9.1 nm.

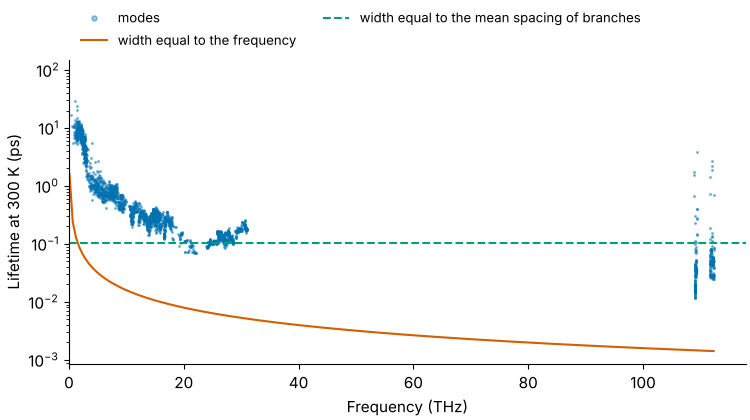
The lifetimes at 300 K of 2,500 modes of S3, picked at random from the mesh's distinct wave vectors. Modes below the dashed line overlap their neighbours, as do some above it where branches crowd. Below the solid line a mode would hardly oscillate, and none of those drawn lies there. The short lifetimes in flat branches from 109.0 THz up are probably artefacts of the rule for isotopes, which fails there.

#### The conductivity

Conductivities are in W/(m K). x, y and z are the Cartesian axes in which the conventional cell's unit vectors are a = (1.000, 0.000, 0.000), b = (0.000, 1.000, 0.000), c = (−0.260, 0.000, 0.966).

| T (K) | xx | yy | zz | yz | xz | xy | Mean as particles | Mean between branches | Mean in total | Width ÷ frequency, capped at 100%, mean by heat capacity |
| --- | --- | --- | --- | --- | --- | --- | --- | --- | --- | --- |
| 50 | 35.484 | 16.918 | 10.222 | 0.000 | 3.798 | 0.000 | 20.793 | 0.082 | 20.875 | 0.2% |
| 100 | 15.017 | 8.411 | 5.151 | 0.000 | 1.215 | 0.000 | 9.312 | 0.215 | 9.526 | 0.6% |
| 150 | 9.199 | 5.627 | 3.524 | 0.000 | 0.598 | 0.000 | 5.805 | 0.311 | 6.117 | 1.1% |
| 200 | 6.653 | 4.268 | 2.760 | 0.000 | 0.354 | 0.000 | 4.171 | 0.389 | 4.560 | 1.8% |
| 300 | 4.428 | 2.992 | 2.077 | 0.000 | 0.154 | 0.000 | 2.660 | 0.506 | 3.166 | 3.0% |
| 400 | 3.444 | 2.407 | 1.766 | 0.000 | 0.072 | 0.000 | 1.955 | 0.584 | 2.539 | 4.2% |
| 500 | 2.895 | 2.078 | 1.582 | 0.000 | 0.031 | 0.000 | 1.548 | 0.637 | 2.185 | 5.4% |
| 600 | 2.544 | 1.868 | 1.458 | 0.000 | 0.009 | 0.000 | 1.283 | 0.674 | 1.957 | 6.6% |
| 750 | 2.203 | 1.665 | 1.330 | 0.000 | −0.009 | 0.000 | 1.021 | 0.712 | 1.733 | 8.3% |
| 900 | 1.982 | 1.535 | 1.241 | 0.000 | −0.018 | 0.000 | 0.849 | 0.737 | 1.586 | 9.9% |

At 300 K the principal values are 2.07, 2.99 and 4.44, and the terms between branches give 16% of the mean. From 300 to 600 K the mean goes as T to the power −0.69, where particles with a classical heat capacity would give −1. The value at 50 K hangs on few modes, and is the least sure.

With the heat capacity C, the mean conductivity gives the diffusivity κ/C, which sets how fast a change of temperature spreads, and the effusivity √(κC), which sets how much heat a surface takes up.

| T (K) | κ (W/(m K)) | C (MJ/(m³ K)) | Diffusivity (mm²/s) | Effusivity (W √s/(m² K)) |
| --- | --- | --- | --- | --- |
| 100 | 9.53 | 1.18 | 8.07 | 3350 |
| 300 | 3.17 | 2.64 | 1.20 | 2890 |
| 600 | 1.96 | 3.37 | 0.580 | 2570 |

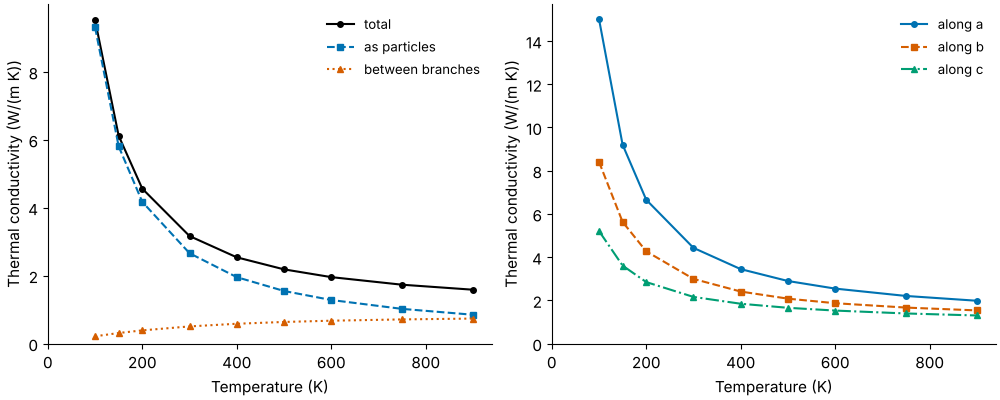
The lattice's thermal conductivity of S3, from the first run (on a mesh, with Lorentzian lines), as the mean over directions with its two parts (left), and in total along the conventional cell's axes (right).

#### Which phonons carry it

| Frequency (THz) | Particle conductivity at 300 K (mW/(m K)) |
| --- | --- |
| 0.00 to 5.62 | 2281.5 |
| 5.62 to 11.23 | 256.4 |
| 11.23 to 16.85 | 82.6 |
| 16.85 to 22.46 | 29.1 |
| 22.46 to 28.08 | 7.8 |
| 28.08 to 33.69 | 2.5 |
| 33.69 to 39.31 | 0.0 |
| 39.31 to 44.93 | 0.0 |
| 44.93 to 50.54 | 0.0 |
| 50.54 to 56.16 | 0.0 |
| 56.16 to 61.77 | 0.0 |
| 61.77 to 67.39 | 0.0 |
| 67.39 to 73.00 | 0.0 |
| 73.00 to 78.62 | 0.0 |
| 78.62 to 84.23 | 0.0 |
| 84.23 to 89.85 | 0.0 |
| 89.85 to 95.47 | 0.0 |
| 95.47 to 101.08 | 0.0 |
| 101.08 to 106.70 | 0.0 |
| 106.70 to 112.31 | 0.0 |

| Mean free path up to (nm) | Share of the particle conductivity |
| --- | --- |
| 0.24 | 0.8% |
| 0.48 | 3.2% |
| 0.96 | 7.4% |
| 1.9 | 16.2% |
| 3.9 | 31.7% |
| 7.7 | 46.0% |
| 15 | 63.8% |
| 31 | 82.1% |
| 62 | 92.0% |
| 124 | 97.6% |

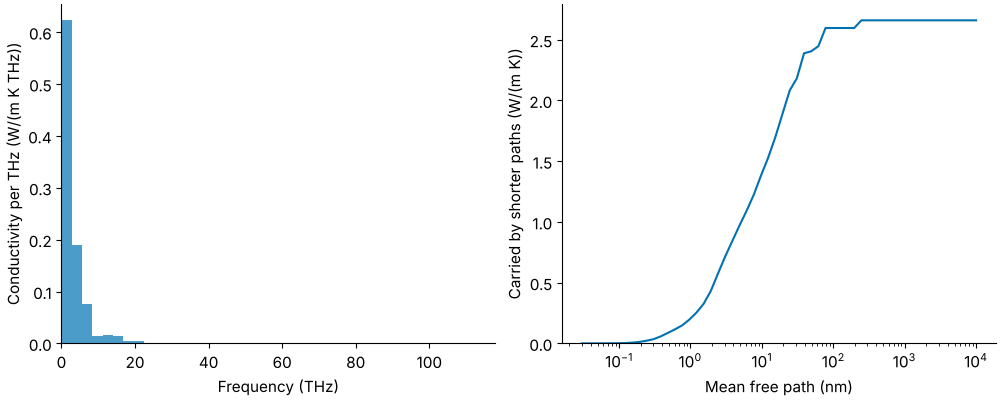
Which phonons of S3 carry the particle part of the conductivity at 300 K, by frequency (left) and accumulated over mean free path (right). Half of it comes from under 1.8 THz, and half from paths shorter than 9.1 nm.

Walls a distance L apart add a rate of about v/L to each mode. This is the mean conductivity with them, taking the terms between branches as unchanged, beside that of an isotopically pure crystal.

| T (K) | Large crystal | L = 10 nm | L = 30 nm | L = 100 nm | L = 1,000 nm | No isotopes |
| --- | --- | --- | --- | --- | --- | --- |
| 100 | 9.53 | 2.31 | 3.98 | 6.09 | 8.79 | 9.75 |
| 300 | 3.17 | 1.92 | 2.42 | 2.82 | 3.12 | 3.19 |
| 600 | 1.96 | 1.55 | 1.74 | 1.87 | 1.95 | 1.96 |

#### Convergence

At 300 K, as means over directions in W/(m K):

| Run | Wave vectors | Range of the constants (Å) | As particles | Between branches | Total |
| --- | --- | --- | --- | --- | --- |
| Main | 252 | 4.55 | 2.660 | 0.506 | 3.166 |
| Coarser mesh | 100 | 4.55 | 2.504 | 0.459 | 2.963 |
| Coarser mesh and shorter range | 100 | 3.73 | 2.575 | 0.458 | 3.033 |

The bar below also uses the test against r²SCAN+rVV10 that was made for the thermal expansion, in which the potential's harmonic forces were 1.02 times DFT's, and its anharmonic ones 1.02 times.

The runs' differences give an error bar on the mean at 300 K. Where the finer mesh gives more, what a mesh misses is taken to go as its spacing. The particle part goes as the harmonic constants to the power 3.5, over the square of the cubic ones, and the coherence roughly as the root of the harmonic ones. Scaling each set to match DFT's forces gives the last two rows.

| Source | Arithmetic | Change (W/(m K)) |
| --- | --- | --- |
| Mesh, carried on to an endless one | (3.166 − 2.963)/(∛(252/100) − 1) | 0.563 |
| Range of the constants | 3.033 − 2.963 | 0.070 |
| The potential against DFT, in the particle part | 2.660 × (1.02²/1.02^3.5 − 1) | −0.078 |
| The potential against DFT, in the coherence | 0.506 × (1/√1.02 − 1) | −0.005 |

The root of the sum of their squares is 0.573 W/(m K).

A finite mesh misses the longest sound waves, and relaxation times treat collisions that keep the crystal momentum as if they resisted the flow. Both tend to make the value too low, and leaving out four-phonon scattering and defects makes it too high.

### The polymorph's values

At 300 K the mean is 3.2 ± 0.6 W/(m K). That bar is the mean's alone, and covers the mesh and the range of the third-order constants, and the potential's difference from DFT. It doesn't cover the harmonic supercell's size, four-phonon scattering, the shift of frequencies with temperature or defects, which may matter more.

At 300 K S3 conducts 4.43, 2.99 and 2.16 W/(m K) along its conventional axes a, b and c. Half of its particle part comes from mean free paths under 9.1 nm, and grains of 30 nm would bring the mean down to 2.42 W/(m K).

A screw axis or glide plane pairs bands on the zone's faces. Where the mesh has points there, their heat can be counted as coherence, so that share may be too high and the particle part too low. The total is hardly affected, but the figures for grains and free paths rest on the particle part. In S3 49% of the rms force at 100 K isn't harmonic, so its values at that temperature and above are rough. No separate long-range electric term is added to the phonons, so the splitting of longitudinal from transverse optical modes is missing at Γ and rough near it. The values are for a perfect crystal, and assume that the phase survives at each temperature.



Further known sources of error: the mesh of k-points or wave vectors.

## Inelastic neutron scattering of polymorph S3

The phonons here are calculated in the learned interatomic potential that was used for the structure search.

A neutron that creates a phonon loses that phonon's energy, so the scattering at each momentum transfer Q maps the spectrum. For one mode of angular frequency ω and eigenvector e, the strength is |Σ b·exp(−Q·U·Q/2)·(Q·e)/√m|²·(n + 1)·ħ/(2ω). Σ runs over the primitive cell's N atoms, b is the natural element's coherent scattering length in pymatgen's table, U the atom's mean square displacement, m its mass and n the mode's occupation. The dynamical matrix is taken at Q with the atoms' positions in its phases, so e already holds the phase factor through which the atoms interfere. S(Q, E) is the sum of the strengths in an energy bin, averaged over the directions of Q, and divided by N and by the bin's width. Modes under 0.1 THz are left out.

### Polymorph S3

The phonons are the learned potential's, from a supercell of 528 atoms. In each of 40 shells of Q, 0.25 1/Å thick, 100 vectors were drawn at random. The table gives S(Q, E) in thousandths of fm² per meV and atom, averaged over ranges of Q in 1/Å. Empty rows are skipped. Below the optical modes the scattering comes from few of the vectors, and is the least sure. Warming fills the low modes, but its thermal factor also weakens every one-phonon line, so the warm spectrum can lie under the cold one at high energies.

| Energy (meV) | 20 K, Q 0 to 2 | 20 K, Q 2 to 4 | 20 K, Q 4 to 6 | 20 K, Q 6 to 8 | 20 K, Q 8 to 10 | 300 K, Q 2 to 10 |
| --- | --- | --- | --- | --- | --- | --- |
| 0.0 to 2.6 | 0.3 | 14.7 | 10.9 | 25.5 | 62.2 | 134.6 |
| 2.6 to 5.2 | 0.4 | 14.1 | 35.8 | 58.6 | 73.8 | 154.0 |
| 5.2 to 7.7 | 1.9 | 24.3 | 66.4 | 109.9 | 173.4 | 205.2 |
| 7.7 to 10.3 | 3.3 | 29.6 | 71.3 | 134.4 | 193.6 | 179.8 |
| 10.3 to 12.9 | 2.7 | 27.1 | 64.3 | 112.7 | 159.1 | 132.2 |
| 12.9 to 15.5 | 0.2 | 9.8 | 28.8 | 37.3 | 47.1 | 39.4 |
| 15.5 to 18.1 | 0.3 | 17.3 | 45.3 | 49.1 | 79.3 | 54.0 |
| 18.1 to 20.7 | 0.6 | 21.4 | 57.5 | 74.2 | 98.0 | 64.1 |
| 20.7 to 23.2 | 0.6 | 19.1 | 48.4 | 57.1 | 84.1 | 49.2 |
| 23.2 to 25.8 | 0.8 | 18.5 | 43.3 | 48.7 | 71.4 | 40.2 |
| 25.8 to 28.4 | 0.8 | 15.4 | 34.3 | 39.2 | 61.1 | 30.6 |
| 28.4 to 31.0 | 0.9 | 17.2 | 41.4 | 47.3 | 68.3 | 34.4 |
| 31.0 to 33.6 | 1.1 | 16.2 | 42.5 | 47.5 | 68.2 | 33.3 |
| 33.6 to 36.2 | 0.9 | 10.8 | 25.7 | 31.7 | 44.8 | 21.1 |
| 36.2 to 38.7 | 1.3 | 12.9 | 35.5 | 42.4 | 61.7 | 27.4 |
| 38.7 to 41.3 | 0.4 | 4.8 | 13.1 | 16.6 | 22.3 | 9.9 |
| 41.3 to 43.9 | 0.0 | 0.5 | 1.2 | 1.5 | 2.6 | 1.0 |
| 43.9 to 46.5 | 0.3 | 6.3 | 15.7 | 23.3 | 29.4 | 12.9 |
| 46.5 to 49.1 | 0.2 | 4.1 | 10.7 | 14.1 | 19.5 | 8.2 |
| 49.1 to 51.7 | 0.4 | 4.7 | 14.5 | 22.5 | 28.9 | 11.6 |
| 51.7 to 54.2 | 0.5 | 7.8 | 19.4 | 28.5 | 37.5 | 15.0 |
| 54.2 to 56.8 | 0.5 | 8.2 | 19.2 | 30.1 | 32.1 | 14.2 |
| 56.8 to 59.4 | 0.8 | 11.9 | 20.6 | 28.4 | 31.6 | 14.2 |
| 59.4 to 62.0 | 1.1 | 15.1 | 31.8 | 50.5 | 59.6 | 24.0 |
| 62.0 to 64.6 | 0.9 | 10.1 | 20.9 | 29.6 | 32.9 | 14.1 |
| 64.6 to 67.2 | 0.7 | 7.1 | 13.5 | 22.2 | 21.8 | 9.6 |
| 67.2 to 69.7 | 0.6 | 8.1 | 12.9 | 20.1 | 21.8 | 9.3 |
| 69.7 to 72.3 | 0.3 | 3.3 | 7.0 | 10.0 | 10.0 | 4.5 |
| 72.3 to 74.9 | 0.6 | 6.7 | 11.0 | 15.8 | 12.6 | 6.7 |
| 74.9 to 77.5 | 0.1 | 0.5 | 0.7 | 1.2 | 1.4 | 0.5 |
| 77.5 to 80.1 | 0.4 | 2.8 | 4.2 | 6.0 | 4.7 | 2.5 |
| 80.1 to 82.7 | 0.7 | 3.9 | 7.2 | 9.7 | 7.9 | 4.0 |
| 82.7 to 85.2 | 0.7 | 5.3 | 7.4 | 9.8 | 6.3 | 4.1 |
| 85.2 to 87.8 | 0.8 | 3.5 | 8.5 | 9.5 | 8.0 | 3.9 |
| 87.8 to 90.4 | 0.9 | 5.3 | 8.4 | 9.3 | 7.8 | 4.3 |
| 90.4 to 93.0 | 0.1 | 0.3 | 0.9 | 0.3 | 0.6 | 0.3 |
| 98.2 to 100.7 | 0.7 | 4.7 | 9.7 | 10.6 | 9.8 | 5.0 |
| 100.7 to 103.3 | 1.1 | 6.6 | 13.6 | 15.5 | 13.5 | 7.0 |
| 103.3 to 105.9 | 1.6 | 7.2 | 14.4 | 13.8 | 14.4 | 7.1 |
| 105.9 to 108.5 | 2.2 | 17.0 | 29.6 | 37.0 | 33.9 | 16.9 |
| 108.5 to 111.1 | 2.1 | 11.8 | 26.2 | 27.6 | 25.3 | 13.1 |
| 111.1 to 113.7 | 3.0 | 13.8 | 28.0 | 28.3 | 28.1 | 14.2 |
| 113.7 to 116.2 | 2.4 | 12.7 | 21.5 | 26.6 | 23.0 | 12.2 |
| 116.2 to 118.8 | 1.7 | 9.1 | 18.5 | 19.4 | 21.9 | 9.7 |
| 118.8 to 121.4 | 0.9 | 4.7 | 8.9 | 9.5 | 11.6 | 5.2 |
| 121.4 to 124.0 | 2.5 | 11.2 | 24.5 | 25.8 | 24.4 | 13.2 |
| 124.0 to 126.6 | 2.2 | 6.4 | 11.7 | 15.7 | 12.4 | 7.0 |
| 126.6 to 129.2 | 5.0 | 14.7 | 28.7 | 36.8 | 33.3 | 17.2 |
| 449.5 to 452.0 | 1.5 | 9.3 | 19.2 | 33.3 | 33.4 | 13.3 |
| 452.0 to 454.6 | 0.1 | 0.3 | 0.8 | 0.9 | 1.4 | 0.5 |
| 459.8 to 462.4 | 0.2 | 2.3 | 5.2 | 9.3 | 9.0 | 3.2 |
| 462.4 to 465.0 | 1.8 | 6.4 | 14.3 | 23.0 | 21.2 | 8.1 |

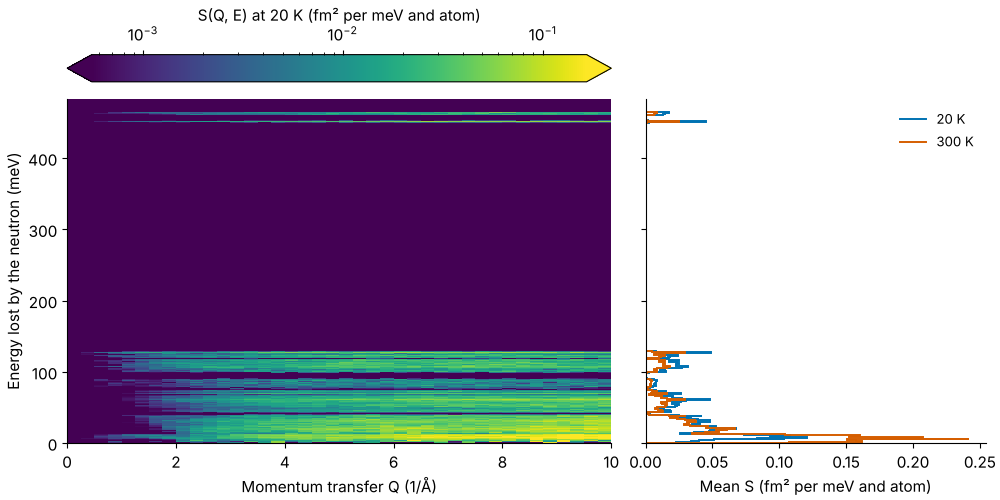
The coherent one-phonon scattering by a powder of S3 at 20 K (left, on a logarithmic scale), and its mean over Q from 2 to 10 1/Å at two temperatures (right). The speckle comes from sampling 100 vectors in each shell of Q.

These are the peaks of the mean spectrum at 20 K. A peak is a bin, 1.29 meV wide, that stands over three combined standard errors above the dip between it and any higher one. The search starts after the first bin that lies wholly above 0.1 THz, and at most the ten highest are listed.

| Energy (meV) | THz | S (fm² per meV and atom) | Standard error of S over ten batches of directions |
| --- | --- | --- | --- |
| 5.8 | 1.41 | 0.1040 | ±0.0038 |
| 8.4 | 2.03 | 0.1210 | ±0.0031 |
| 11.0 | 2.65 | 0.1081 | ±0.0022 |
| 20.0 | 4.84 | 0.0676 | ±0.0030 |
| 31.6 | 7.65 | 0.0482 | ±0.0014 |
| 38.1 | 9.21 | 0.0423 | ±0.0016 |
| 61.3 | 14.83 | 0.0481 | ±0.0007 |
| 107.8 | 26.08 | 0.0316 | ±0.0008 |
| 127.2 | 30.76 | 0.0488 | ±0.0010 |
| 451.4 | 109.15 | 0.0451 | ±0.0011 |

### Limits

As a test, six supercells were drawn from the harmonic phonons' own distribution of displacements, with zero-point motion. This is the rms force that the harmonic constants miss in them, as a share of the whole, at the first of 100, 300 and 600 K where it passes 40%. A large share need not shift an element's mean frequency much.

| T (K) | All atoms of S3 | H | Li | O | Ag |
| --- | --- | --- | --- | --- | --- |
| 100 | 49% | 49% | 27% | 49% | 20% |

The bars cover the sampling alone. Incoherent scattering, absorption, scattering by several phonons and the modes' widths are left out, as is which Q and E an instrument can reach. In S3 49% of the rms force at 100 K isn't harmonic, so its values at that temperature and above are rough. No separate long-range electric term is added to the phonons, so the splitting of longitudinal from transverse optical modes is missing at Γ and rough near it. Ordinary hydrogen scatters mostly incoherently, so a measured spectrum would follow its own motion instead.

## Powder patterns and thermal motion of polymorph S3

DFT here is VASP in r²SCAN+rVV10.

The phonons here are calculated in the learned interatomic potential that was used for the structure search.

A powder pattern is how a laboratory would recognise the phase. The lines' places follow from the cell by Bragg's law, λ = 2d sin θ, and their strengths from the structure factor F = Σ f·exp(−2π² g·U·g)·exp(2πi g·r), summed over the atoms. Here g is the reciprocal vector of length 1/d, r an atom's place, U its tensor of mean square displacements, and f its scattering strength. For X-rays f starts at the atomic number and falls with sin θ/λ, and for neutrons it's a fixed length, which doesn't grow with the atomic number. Both come from standard tables for neutral, natural atoms. The wavelength is set to λ = 1.5406 Å (copper Kα₁) throughout.

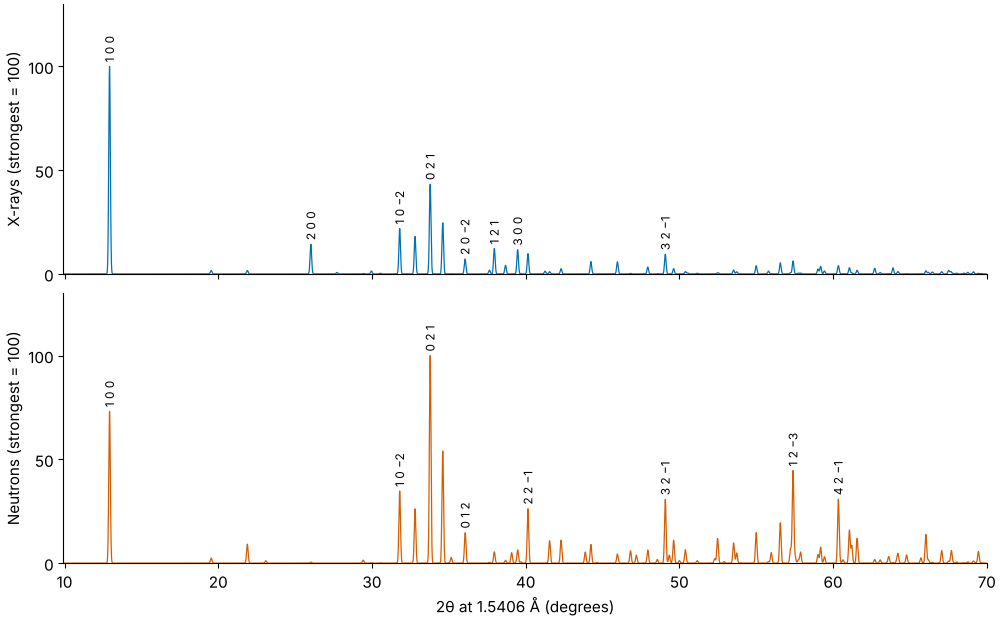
The calculated powder pattern of S3, for X-rays (top) and neutrons (bottom). Lines are given a full width of 0.12°, and some strong peaks are labelled, in the conventional cell of S3, by the reflection that adds the most at their top.

### Polymorph S3

DFT's static cell, in P2_1/c, has a = 7.075, b = 6.039 and c = 5.541 Å, with α = 90.0°, β = 104.9° and γ = 90.0°. The thermal strain comes from the learned potential's phonons in twelve strained cells. To first order it is the elastic compliance times Σ E·γ/V, where E is a mode's energy with its zero-point part, γ its Grüneisen tensor and V the volume. At 300 K that gives 0.52%, 0.43% and 2.33% along a, b and c. The cell then has a = 7.112, b = 6.065 and c = 5.671 Å, with α = 90.0°, β = 105.8° and γ = 90.0°, which is 2.9% larger in volume. The fractional coordinates are left as DFT's.

#### Thermal motion

An atom of mass m has U = Σ E·e·e*/(m·ω²), averaged over the mesh's wave vectors and summed over the branches, where E is a mode's energy with its zero-point part and e the atom's part of its eigenvector. These come from the learned potential's harmonic phonons, on a mesh of 10×8×8. A finite mesh misses a little of the longest waves' motion. At 300 K the distinct sites have the following, in Å², with B = 8π²U for the mean.

| Element and Wyckoff letter | x | y | z | Least U | Middle | Greatest | Mean U | B |
| --- | --- | --- | --- | --- | --- | --- | --- | --- |
| H e | 0.1460 | 0.1656 | 0.3195 | 0.0225 | 0.0347 | 0.0534 | 0.0369 | 2.91 |
| H e | 0.1925 | 0.4590 | 0.1651 | 0.0208 | 0.0291 | 0.0420 | 0.0306 | 2.42 |
| Li e | 0.8731 | 0.1477 | 0.0030 | 0.0144 | 0.0161 | 0.0215 | 0.0174 | 1.37 |
| O e | 0.7768 | 0.1137 | 0.2926 | 0.0130 | 0.0152 | 0.0202 | 0.0161 | 1.27 |
| O e | 0.1636 | 0.3527 | 0.6529 | 0.0121 | 0.0158 | 0.0217 | 0.0166 | 1.31 |
| Ag e | 0.4731 | 0.1311 | 0.2264 | 0.0117 | 0.0152 | 0.0230 | 0.0166 | 1.31 |

| T (K) | Mean U of H | Mean U of Li | Mean U of O | Mean U of Ag |
| --- | --- | --- | --- | --- |
| 0 | 0.0195 | 0.0069 | 0.0045 | 0.0022 |
| 100 | 0.0223 | 0.0091 | 0.0071 | 0.0059 |
| 200 | 0.0275 | 0.0129 | 0.0115 | 0.0112 |
| 300 | 0.0338 | 0.0174 | 0.0163 | 0.0166 |
| 400 | 0.0406 | 0.0221 | 0.0213 | 0.0221 |
| 600 | 0.0554 | 0.0321 | 0.0315 | 0.0331 |
| 900 | 0.0789 | 0.0473 | 0.0469 | 0.0496 |

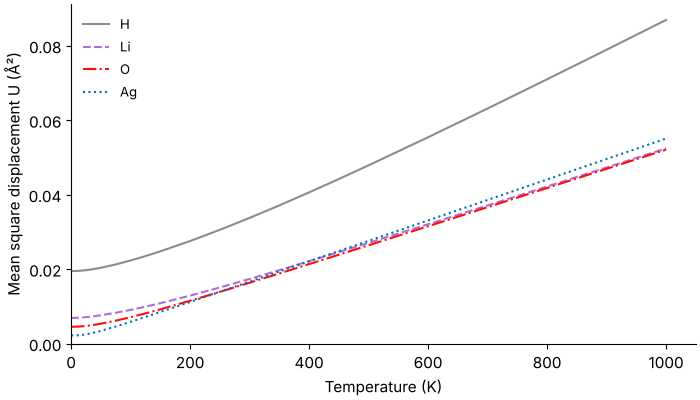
The harmonic mean square displacement along one direction in S3, averaged over directions and over each element's atoms. What remains at 0 K is zero-point motion.

#### The strongest X-ray line, worked through

For 1 0 0, d = 6.8423 Å, so 2θ = 12.93° and sin θ/λ = 0.0731 per Å. Each element's sum is over its atoms in the calculated cell of 24, and holds their phases and thermal factors.

| Element | f (electrons) | Sum, real part | Imaginary part |
| --- | --- | --- | --- |
| H | 0.92 | 3.796 | 0.000 |
| Li | 2.47 | 2.778 | 0.000 |
| O | 7.58 | 2.722 | 0.000 |
| Ag | 45.25 | −3.923 | 0.000 |

Adding f times each sum gives |F| = 146.6 electrons. The line's strength is |F|² times the number of equivalent reflections, 2, times the Lorentz and polarisation factor (1 + cos²2θ)/(sin²θ·cos θ) = 154.8. Neutrons have the same form without the factor 1 + cos²2θ.

#### Lines

From 2θ = 3.1° to 70°, 76 distinct reflections reach 1% of the strongest for X-rays or for neutrons. Reflections that overlap are listed apart.

| h k l | d (Å) | 2θ (°) | Equivalents | X-ray F (electrons) | X-ray strength (strongest = 100) | Neutron F (fm) | Neutron strength (strongest = 100) |
| --- | --- | --- | --- | --- | --- | --- | --- |
| 1 0 0 | 6.8423 | 12.93 | 2 | 146.6 | 100.0 | 26.9 | 73.2 |
| 1 1 0 | 4.5388 | 19.54 | 4 | 20.4 | 1.7 | 5.3 | 2.5 |
| 0 1 1 | 4.0565 | 21.89 | 4 | 22.9 | 1.7 | 11.3 | 9.1 |
| 1 1 −1 | 3.8481 | 23.09 | 4 | 0.3 | 0.0 | 4.2 | 1.2 |
| 2 0 0 | 3.4212 | 26.02 | 2 | 114.0 | 14.3 | 4.4 | 0.5 |
| 0 2 0 | 3.0327 | 29.43 | 2 | 16.1 | 0.2 | 8.5 | 1.5 |
| 2 1 0 | 2.9798 | 29.96 | 4 | 29.5 | 1.4 | 2.4 | 0.2 |
| 1 0 −2 | 2.8114 | 31.80 | 2 | 174.6 | 21.9 | 44.4 | 34.8 |
| 0 0 2 | 2.7281 | 32.80 | 2 | 164.1 | 18.1 | 39.6 | 26.2 |
| 0 2 1 | 2.6508 | 33.79 | 4 | 185.4 | 43.3 | 56.3 | 100.0 |
| 1 2 −1 | 2.5900 | 34.61 | 4 | 143.5 | 24.6 | 42.3 | 53.9 |
| 1 1 −2 | 2.5507 | 35.15 | 4 | 9.4 | 0.1 | 9.6 | 2.7 |
| 2 0 −2 | 2.4892 | 36.05 | 2 | 101.2 | 5.6 | 16.9 | 4.0 |
| 0 1 2 | 2.4880 | 36.07 | 4 | 39.2 | 1.7 | 19.7 | 10.9 |
| 2 1 1 | 2.3877 | 37.64 | 4 | 42.7 | 1.8 | 3.9 | 0.4 |
| 1 2 1 | 2.3684 | 37.96 | 4 | 112.2 | 12.3 | 14.7 | 5.5 |
| 1 0 2 | 2.3255 | 38.69 | 2 | 94.4 | 4.2 | 10.6 | 1.4 |
| 2 1 −2 | 2.3028 | 39.09 | 4 | 2.8 | 0.0 | 14.5 | 5.1 |
| 3 0 0 | 2.2808 | 39.48 | 2 | 161.6 | 11.7 | 23.2 | 6.4 |
| 2 2 −1 | 2.2442 | 40.15 | 4 | 106.6 | 9.8 | 33.8 | 26.2 |
| 3 1 −1 | 2.1863 | 41.26 | 4 | 40.6 | 1.3 | 1.9 | 0.1 |
| 1 1 2 | 2.1713 | 41.56 | 4 | 37.1 | 1.1 | 22.3 | 10.8 |
| 3 1 0 | 2.1348 | 42.30 | 4 | 57.7 | 2.5 | 23.0 | 11.1 |
| 1 2 −2 | 2.0618 | 43.88 | 4 | 11.5 | 0.1 | 16.5 | 5.3 |
| 3 0 −2 | 2.0455 | 44.24 | 2 | 131.3 | 6.0 | 30.4 | 9.0 |
| 2 2 1 | 1.9727 | 45.97 | 4 | 95.7 | 5.8 | 15.6 | 4.4 |
| 1 3 0 | 1.9389 | 46.82 | 4 | 3.8 | 0.0 | 15.9 | 4.5 |
| 3 1 −2 | 1.9383 | 46.83 | 4 | 21.8 | 0.3 | 9.4 | 1.6 |
| 2 2 −2 | 1.9241 | 47.20 | 4 | 9.1 | 0.0 | 14.9 | 3.8 |
| 2 0 2 | 1.8959 | 47.94 | 2 | 100.1 | 2.9 | 26.6 | 6.0 |
| 1 3 −1 | 1.8732 | 48.56 | 4 | 13.2 | 0.1 | 10.3 | 1.8 |
| 3 2 −1 | 1.8545 | 49.08 | 4 | 131.6 | 9.5 | 43.5 | 30.7 |
| 1 2 2 | 1.8454 | 49.34 | 4 | 7.5 | 0.0 | 15.5 | 3.8 |
| 3 1 1 | 1.8355 | 49.63 | 4 | 68.9 | 2.5 | 26.3 | 11.0 |
| 3 2 0 | 1.8228 | 50.00 | 4 | 12.3 | 0.1 | 8.9 | 1.2 |
| 2 1 2 | 1.8096 | 50.39 | 4 | 46.5 | 1.1 | 20.3 | 6.4 |
| 1 3 1 | 1.7840 | 51.16 | 4 | 26.2 | 0.3 | 8.8 | 1.2 |
| 2 1 −3 | 1.7479 | 52.30 | 4 | 8.3 | 0.0 | 12.0 | 2.1 |
| 0 1 3 | 1.7421 | 52.48 | 4 | 28.7 | 0.4 | 28.0 | 11.3 |
| 4 0 0 | 1.7106 | 53.53 | 2 | 91.4 | 1.9 | 37.2 | 9.7 |
| 4 1 −1 | 1.7047 | 53.73 | 4 | 48.6 | 1.1 | 18.8 | 4.9 |
| 4 0 −2 | 1.6683 | 55.00 | 2 | 137.4 | 4.0 | 46.7 | 14.7 |
| 4 1 0 | 1.6464 | 55.79 | 4 | 58.6 | 1.4 | 7.5 | 0.7 |
| 1 3 −2 | 1.6414 | 55.98 | 4 | 12.8 | 0.1 | 19.7 | 5.1 |
| 3 2 1 | 1.6257 | 56.56 | 4 | 115.4 | 5.3 | 38.6 | 19.2 |
| 4 1 −2 | 1.6085 | 57.23 | 4 | 38.8 | 0.6 | 19.2 | 4.6 |
| 2 2 2 | 1.6076 | 57.26 | 4 | 9.3 | 0.0 | 14.2 | 2.5 |
| 1 2 −3 | 1.6042 | 57.39 | 4 | 127.4 | 6.2 | 59.4 | 44.4 |
| 3 1 −3 | 1.6006 | 57.53 | 4 | 10.8 | 0.0 | 15.0 | 2.8 |
| 2 3 1 | 1.5954 | 57.74 | 4 | 31.8 | 0.4 | 11.4 | 1.6 |
| 1 1 3 | 1.5918 | 57.88 | 4 | 33.4 | 0.4 | 20.8 | 5.4 |
| 2 2 −3 | 1.5639 | 59.02 | 4 | 81.3 | 2.4 | 18.5 | 4.1 |
| 0 2 3 | 1.5598 | 59.19 | 4 | 101.5 | 3.7 | 25.4 | 7.7 |
| 3 0 2 | 1.5538 | 59.44 | 2 | 89.5 | 1.4 | 22.8 | 3.1 |
| 4 2 −1 | 1.5327 | 60.34 | 4 | 106.8 | 3.9 | 51.0 | 30.3 |
| 3 3 −1 | 1.5309 | 60.42 | 4 | 26.9 | 0.2 | 10.7 | 1.3 |
| 1 3 2 | 1.5258 | 60.64 | 4 | 21.1 | 0.2 | 11.8 | 1.6 |
| 0 4 0 | 1.5163 | 61.06 | 2 | 134.0 | 3.0 | 52.6 | 15.9 |
| 3 3 0 | 1.5129 | 61.21 | 4 | 41.2 | 0.6 | 27.2 | 8.4 |
| 3 1 2 | 1.5052 | 61.56 | 4 | 73.7 | 1.8 | 32.5 | 12.0 |
| 1 4 0 | 1.4804 | 62.71 | 4 | 92.7 | 2.7 | 12.6 | 1.8 |
| 4 1 1 | 1.4729 | 63.06 | 4 | 45.4 | 0.6 | 12.0 | 1.6 |
| 4 2 −2 | 1.4617 | 63.60 | 4 | 8.6 | 0.0 | 14.6 | 2.3 |
| 0 4 1 | 1.4610 | 63.64 | 4 | 18.7 | 0.1 | 10.0 | 1.1 |
| 3 2 −3 | 1.4558 | 63.89 | 4 | 98.7 | 2.9 | 5.5 | 0.3 |
| 1 4 −1 | 1.4506 | 64.15 | 4 | 13.7 | 0.1 | 11.3 | 1.4 |
| 1 2 3 | 1.4491 | 64.22 | 4 | 61.8 | 1.1 | 19.8 | 4.2 |
| 3 3 −2 | 1.4379 | 64.78 | 4 | 21.4 | 0.1 | 19.4 | 3.9 |
| 4 1 −3 | 1.4198 | 65.71 | 4 | 16.9 | 0.1 | 15.7 | 2.5 |
| 1 0 −4 | 1.4137 | 66.04 | 2 | 103.8 | 1.5 | 52.0 | 13.8 |
| 2 1 3 | 1.4107 | 66.19 | 4 | 53.6 | 0.8 | 12.4 | 1.6 |
| 3 3 1 | 1.3945 | 67.06 | 4 | 63.6 | 1.1 | 24.6 | 6.0 |
| 2 4 0 | 1.3863 | 67.51 | 4 | 78.9 | 1.7 | 9.9 | 1.0 |
| 2 3 2 | 1.3830 | 67.69 | 4 | 37.6 | 0.4 | 24.1 | 5.8 |
| 4 2 1 | 1.3577 | 69.13 | 4 | 64.3 | 1.1 | 10.4 | 1.0 |
| 0 3 3 | 1.3522 | 69.46 | 4 | 34.4 | 0.3 | 24.2 | 5.6 |

### Limits

As a test, six supercells were drawn from the harmonic phonons' own distribution of displacements, with zero-point motion. This is the rms force that the harmonic constants miss in them, as a share of the whole, at the first of 100, 300 and 600 K where it passes 40%. A large share need not shift an element's mean frequency much.

| T (K) | All atoms of S3 | H | Li | O | Ag |
| --- | --- | --- | --- | --- | --- |
| 100 | 49% | 49% | 27% | 49% | 20% |

Texture, absorption, anomalous scattering and diffuse scattering are left out. In S3 49% of the rms force at 100 K isn't harmonic, so its values at that temperature and above are rough. No separate long-range electric term is added to the phonons, so the splitting of longitudinal from transverse optical modes is missing at Γ and rough near it. Ordinary hydrogen gives neutrons a large incoherent background, and the deuteride's strengths would differ.

## Local structure and the atoms' vibrations of polymorph S3

The phonons here are calculated in the learned interatomic potential that was used for the structure search.

Total scattering and X-ray absorption fine structure see distances between atoms, blurred by vibration. Neighbours tend to move together, so the blur is less than their separate motions would give. For two atoms joined by the unit vector d, the mean square relative displacement is σ² = d·U₁·d + d·U₂·d − 2⟨(d·u₁)(d·u₂)⟩, where U is an atom's own mean square displacement and the last term is summed over all the phonons with their phases.

### Polymorph S3

The phonons are the learned potential's, from a supercell of 528 atoms and a mesh of 10×8×8 wave vectors. Distances are those of its static structure, with no thermal expansion.

#### Near contacts

Each row is a set of contacts that symmetry makes equal, in the first shell of its two elements. Two elements are listed if their shortest distance is within 1.25 times the larger of their nearest-neighbour distances. A shell ends at the widest gap in their distances that begins within 1.35 times the shortest. σ² is in Å². The last column is the share of the two atoms' separate motion at 300 K that their moving together removes.

| Pair | Length (Å) | In the primitive cell | σ² at 20 K | σ² at 100 K | σ² at 200 K | σ² at 300 K | σ² at 450 K | σ² at 600 K | Correlation |
| --- | --- | --- | --- | --- | --- | --- | --- | --- | --- |
| Li–H | 2.244 | 4 | 0.0221 | 0.0226 | 0.0243 | 0.0270 | 0.0323 | 0.0386 | 49% |
| Li–H | 2.324 | 4 | 0.0202 | 0.0204 | 0.0214 | 0.0233 | 0.0275 | 0.0325 | 52% |
| Li–H | 2.516 | 4 | 0.0183 | 0.0188 | 0.0204 | 0.0230 | 0.0280 | 0.0338 | 52% |
| Li–H | 2.585 | 4 | 0.0221 | 0.0226 | 0.0247 | 0.0284 | 0.0355 | 0.0436 | 49% |
| Li–H | 2.685 | 4 | 0.0206 | 0.0227 | 0.0273 | 0.0330 | 0.0427 | 0.0533 | 23% |
| H–O | 0.967 | 4 | 0.0048 | 0.0048 | 0.0048 | 0.0048 | 0.0048 | 0.0048 | 89% |
| H–O | 0.970 | 4 | 0.0049 | 0.0049 | 0.0049 | 0.0049 | 0.0049 | 0.0049 | 87% |
| Ag–H | 2.486 | 4 | 0.0154 | 0.0155 | 0.0159 | 0.0168 | 0.0189 | 0.0217 | 58% |
| Ag–H | 2.492 | 4 | 0.0142 | 0.0143 | 0.0147 | 0.0155 | 0.0173 | 0.0197 | 59% |
| Ag–H | 2.787 | 4 | 0.0189 | 0.0211 | 0.0260 | 0.0318 | 0.0413 | 0.0515 | 26% |
| Ag–H | 3.050 | 4 | 0.0220 | 0.0263 | 0.0344 | 0.0435 | 0.0584 | 0.0741 | 18% |
| Ag–H | 3.305 | 4 | 0.0260 | 0.0296 | 0.0368 | 0.0452 | 0.0594 | 0.0748 | 21% |
| Li–O | 1.875 | 4 | 0.0065 | 0.0066 | 0.0070 | 0.0080 | 0.0100 | 0.0123 | 75% |
| Li–O | 1.915 | 4 | 0.0072 | 0.0073 | 0.0079 | 0.0092 | 0.0118 | 0.0147 | 75% |
| Li–O | 1.980 | 4 | 0.0086 | 0.0088 | 0.0100 | 0.0122 | 0.0162 | 0.0205 | 64% |
| Li–O | 2.005 | 4 | 0.0083 | 0.0088 | 0.0102 | 0.0125 | 0.0167 | 0.0213 | 55% |
| Ag–O | 2.071 | 4 | 0.0026 | 0.0026 | 0.0029 | 0.0034 | 0.0043 | 0.0054 | 87% |
| Ag–O | 2.097 | 4 | 0.0027 | 0.0028 | 0.0031 | 0.0037 | 0.0048 | 0.0060 | 85% |

Where a shell is narrow, a measurement sees its thermal σ² and the static variance of its lengths added together. By kind, and split at any gap of over 0.2 Å, these are:

| Pair | Contacts in the primitive cell | Mean length (Å) | Static variance (Å²) | Thermal σ² at 20 K (Å²) | At 300 K | Range of lengths (Å) | Range of σ² at 300 K |
| --- | --- | --- | --- | --- | --- | --- | --- |
| Li–H | 20 | 2.471 | 0.0268 | 0.0207 | 0.0269 | 2.244 to 2.685 | 0.0230 to 0.0330 |
| H–O | 8 | 0.968 | 0.0000 | 0.0048 | 0.0048 | 0.967 to 0.970 | 0.0048 to 0.0049 |
| Ag–H from 2.49 Å | 8 | 2.489 | 0.0000 | 0.0148 | 0.0161 | 2.486 to 2.492 | 0.0155 to 0.0168 |
| Ag–H from 2.79 Å | 4 | 2.787 | 0.0000 | 0.0189 | 0.0318 | 2.787 to 2.787 | 0.0318 to 0.0318 |
| Ag–H from 3.05 Å | 4 | 3.050 | 0.0000 | 0.0220 | 0.0435 | 3.050 to 3.050 | 0.0435 to 0.0435 |
| Ag–H from 3.31 Å | 4 | 3.305 | 0.0000 | 0.0260 | 0.0452 | 3.305 to 3.305 | 0.0452 to 0.0452 |
| Li–O | 16 | 1.944 | 0.0027 | 0.0077 | 0.0105 | 1.875 to 2.005 | 0.0080 to 0.0125 |
| Ag–O | 8 | 2.084 | 0.0002 | 0.0027 | 0.0035 | 2.071 to 2.097 | 0.0034 to 0.0037 |

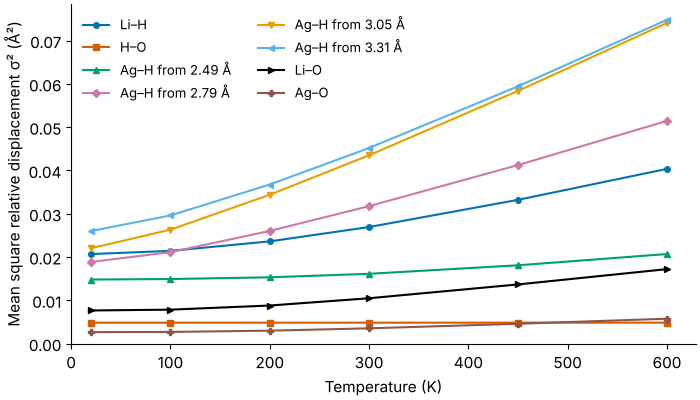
The mean σ² of each kind of near contact in S3. A stiff bond has a small value that rises slowly.

#### Pair distribution

Every pair within 13.5 Å adds a Gaussian of variance σ² at its distance. With ρᵢⱼ(r) the pairs of two elements per Å and per atom, each counted from both of its atoms, ρ the atoms per Å³ and w an element's weight, G(r) = Σ wᵢ·wⱼ·ρᵢⱼ(r)/(⟨w⟩²·r) − 4πr·ρ. Here ρ = 1/9.733. For X-rays w is taken as the atomic number, and for neutrons it is the natural element's scattering length in pymatgen's table. That length is negative for H and Li, whose pairs with the other elements give negative peaks. At 300 K, in 1/Å²:

| r (Å) | X-rays | neutrons |
| --- | --- | --- |
| 1.20 | −1.55 | −1.69 |
| 1.30 | −1.68 | −1.67 |
| 1.40 | −1.81 | −1.79 |
| 1.50 | −1.94 | −1.93 |
| 1.60 | −2.06 | −2.32 |
| 1.70 | −2.14 | −4.48 |
| 1.80 | −2.06 | −11.93 |
| 1.90 | −1.91 | −19.13 |
| 2.00 | 0.32 | −0.50 |
| 2.10 | 3.36 | 29.26 |
| 2.20 | −1.78 | 2.68 |
| 2.30 | −2.79 | −4.67 |
| 2.40 | −2.77 | −10.06 |
| 2.50 | −2.81 | −13.81 |
| 2.60 | −2.93 | −13.17 |
| 2.70 | −2.72 | −10.58 |
| 2.80 | −1.18 | −5.62 |
| 2.90 | 2.73 | 4.81 |
| 3.00 | 7.82 | 18.69 |
| 3.10 | 10.19 | 26.99 |
| 3.20 | 8.18 | 25.81 |
| 3.30 | 4.68 | 18.83 |
| 3.40 | 2.31 | 9.74 |
| 3.50 | 1.15 | 2.89 |
| 3.60 | 0.48 | −0.32 |
| 3.70 | 0.03 | −0.50 |
| 3.80 | −0.16 | 1.64 |
| 3.90 | −0.25 | 3.68 |
| 4.00 | −0.66 | 4.38 |
| 4.10 | −1.58 | 5.78 |
| 4.20 | −2.81 | 1.39 |
| 4.30 | −3.81 | −11.54 |
| 4.40 | −4.27 | −21.53 |
| 4.50 | −4.47 | −26.05 |
| 4.60 | −4.49 | −25.21 |
| 4.70 | −4.22 | −20.23 |
| 4.80 | −3.65 | −13.92 |
| 4.90 | −2.58 | −7.82 |
| 5.00 | −1.34 | −3.83 |
| 5.10 | −0.80 | −3.65 |
| 5.20 | −0.59 | −2.56 |
| 5.30 | 0.27 | 3.81 |
| 5.40 | 1.53 | 12.22 |
| 5.50 | 2.26 | 16.98 |
| 5.60 | 2.10 | 16.15 |
| 5.70 | 1.36 | 10.94 |
| 5.80 | 0.55 | 3.79 |
| 5.90 | 0.31 | −1.39 |
| 6.00 | 0.92 | −1.58 |
| 6.10 | 1.64 | 1.10 |
| 6.20 | 1.44 | 1.82 |
| 6.30 | 0.32 | −0.59 |
| 6.40 | −0.74 | −2.31 |
| 6.50 | −0.85 | 0.72 |
| 6.60 | −0.10 | 7.32 |
| 6.70 | 0.37 | 11.81 |
| 6.80 | 0.36 | 11.69 |
| 6.90 | 0.99 | 9.24 |
| 7.00 | 1.31 | 3.55 |
| 7.10 | −0.51 | −7.50 |
| 7.20 | −2.96 | −18.94 |
| 7.30 | −3.80 | −25.29 |
| 7.40 | −3.77 | −27.66 |
| 7.50 | −4.18 | −27.39 |
| 7.60 | −4.30 | −21.86 |
| 7.70 | −2.77 | −9.51 |
| 7.80 | 0.12 | 5.31 |
| 7.90 | 2.57 | 15.57 |
| 8.00 | 3.39 | 18.54 |

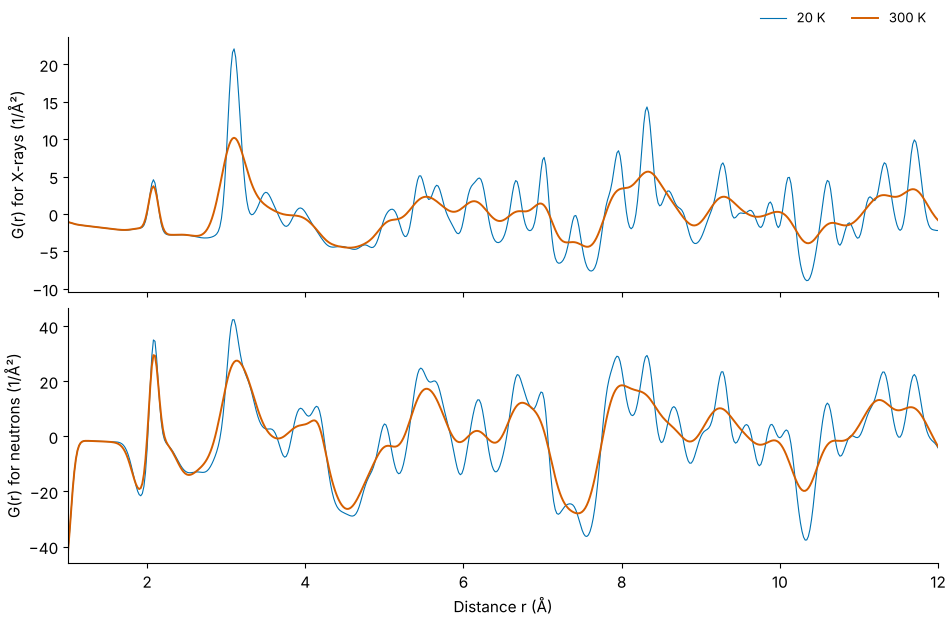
The reduced pair distribution function of S3 at 20 and 300 K, weighted for X-rays and for neutrons. The peaks' widths come from harmonic vibration alone, with no instrument's blur.

#### Kinetic energies and isotopes

An atom's kinetic energy K is half of its share of every mode's energy, and its mean force constant is its mass times its mean square angular frequency. K exceeds the classical 3kT/2 by an amount that, when hot, goes as the force constant over the mass, so among one element's sites the stiffest draws the heavy isotopes most. Modes too soft to count elsewhere are given their classical energy here. For a nominal isotope one unit heavier than the element's mean mass m, whether or not it has one, ln β = (K/kT − 3/2)/(m + 1), to first order in the mass. For the first site below at 300 K that is (160.424/25.852 − 1.5)/(1.01 + 1) = 2343.36×10⁻³. Between two phases at equilibrium the difference of their 1000 ln β is the vibrational part of the fractionation, per thousand. In the heaviest elements the nucleus's size matters more.

| Element | Atoms | Nearest neighbour (Å) | K at 20 K (meV) | K at 300 K | K at 600 K | Force constant (N/m) | 1000 ln β at 300 K | At 600 K |
| --- | --- | --- | --- | --- | --- | --- | --- | --- |
| H | 4 | 0.967 | 156.604 | 160.424 | 176.773 | 285 | 2343.36 | 955.65 |
| H | 4 | 0.970 | 159.749 | 162.551 | 177.209 | 278 | 2384.33 | 959.85 |
| Li | 4 | 1.875 | 40.780 | 53.147 | 85.271 | 87 | 70.00 | 18.79 |
| O | 4 | 0.970 | 37.512 | 54.244 | 87.829 | 380 | 35.19 | 11.69 |
| O | 4 | 0.967 | 35.475 | 53.126 | 87.241 | 370 | 32.65 | 11.02 |
| Ag | 4 | 2.071 | 9.932 | 40.385 | 78.400 | 147 | 0.57 | 0.15 |

### Limits

As a test, six supercells were drawn from the harmonic phonons' own distribution of displacements, with zero-point motion. This is the rms force that the harmonic constants miss in them, as a share of the whole, at the first of 100, 300 and 600 K where it passes 40%. A large share need not shift an element's mean frequency much.

| T (K) | All atoms of S3 | H | Li | O | Ag |
| --- | --- | --- | --- | --- | --- |
| 100 | 49% | 49% | 27% | 49% | 20% |

The motion is harmonic, so the peaks are symmetric. These values have no error bar of their own. In S3 49% of the rms force at 100 K isn't harmonic, so its values at that temperature and above are rough. No separate long-range electric term is added to the phonons, so the splitting of longitudinal from transverse optical modes is missing at Γ and rough near it. A shell ends at the widest gap in its distances that begins within 1.35 times the shortest. For loose contacts a small change of structure can move that end far, so their counts and means can't be compared between polymorphs. The Li–H contacts stop at 2.685 Å, and the next is at 2.930 Å. The Ag–H contacts stop at 3.305 Å, and the next is at 3.639 Å. Hydrogen's ln β is rough, since it is first order in a mass that doubles.

## Optical properties of LiAgH2O2 in polymorph S3

It is one ordered structure, in space group P21/c.

#### Set-up

The cell has 24 atoms, and these vectors in Å, which fix the axes x, y and z and all fractional coordinates: a₁ = (1.4534, 0.0000, -5.3474); a₂ = (0.0000, -6.0392, 0.0000); a₃ = (-7.0748, 0.0000, -0.0359). The ground state is that of r²SCAN+rVV10 in VASP, at 600 eV on a 5×4×4 mesh, with 144 valence electrons.

(This output is printed above, under “Charges and bonding of LiAgH2O2 in polymorph S3”.)

Its density was then held while many empty bands were found on other meshes. ε₂ is the sum of the squared dipoles of all the vertical transitions at each energy, integrated by tetrahedra, and ε₁ follows from it by the Kramers–Kronig relation. This treats electrons and holes as independent, so it has no excitons, no local fields and no transitions that need a phonon. These are the optical run's main settings.

```
ENCUT = 600
NBANDS = 151
ISMEAR = -5
SIGMA = 0.03
METAGGA = R2SCAN
LUSE_VDW = True
BPARAM = 11.95
CPARAM = 0.0093
ICHARG = 11
LOPTICS = True
OMEGAMAX = 120
NEDOS = 12001
CSHIFT = 1e-06
```

#### Convergence

On the 6×5×4 mesh VASP's real part begins with the static tensor:

```
  frequency dependent      REAL DIELECTRIC FUNCTION (independent particle, no local field effects) density-density
     E(ev)        X           Y           Z          XY          YZ          ZX
    0.000000    3.663595    4.132769    4.013381    0.000000    0.000000   -0.061392
```

On the 8×7×6 mesh VASP's real part begins with the static tensor:

```
  frequency dependent      REAL DIELECTRIC FUNCTION (independent particle, no local field effects) density-density
     E(ev)        X           Y           Z          XY          YZ          ZX
    0.000000    3.691567    4.163522    4.038158    0.000000    0.000000   -0.061302
```

| Mesh | Distinct points | Bands | Complete to (eV) | Least direct gap (eV) | ε₁(0) along x | Along y | Along z | Mean |
| --- | --- | --- | --- | --- | --- | --- | --- | --- |
| 6×5×4 | 42 | 152 | 27.6 | 2.391 | 3.664 | 4.133 | 4.013 | 3.937 |
| 8×7×6 | 104 | 160 | 29.07 | 2.391 | 3.692 | 4.163 | 4.038 | 3.964 |

A run is complete up to its top band's lowest level, measured from the valence top. VASP rounds the number of bands up to suit its processors, so two meshes can have unlike numbers. The finer mesh is the one used from here on. As a check, the static limit was also summed directly from the dipoles at the mesh's points, as ε = 1 + (8π e²/V) Σ w r²/ΔE, where r² is the squared dipole as a mean over x, y and z, with e² = 14.400 eV Å, V = 228.79 Å³ and w each point's weight with its spins. That gives 3.972, against 3.964 from VASP. Up to 25 eV, where both runs are complete, this sum is 3.854 on the coarser mesh and 3.854 on the finer. The table shows how this sum and the oscillator strengths build up with the transitions' energy.

| Up to (eV) | ε₁(0) so far | Electrons' worth of strength |
| --- | --- | --- |
| 3 | 1.004 | 0.00 |
| 4 | 1.156 | 0.38 |
| 5 | 2.067 | 3.38 |
| 6 | 2.511 | 5.60 |
| 7 | 2.750 | 7.24 |
| 8 | 2.827 | 7.94 |
| 9 | 2.911 | 8.96 |
| 10 | 3.005 | 10.36 |
| 12 | 3.193 | 14.16 |
| 14 | 3.368 | 19.05 |
| 16 | 3.533 | 25.21 |
| 18 | 3.656 | 31.06 |
| 20 | 3.737 | 35.85 |
| 22 | 3.793 | 39.95 |
| 24 | 3.836 | 43.72 |
| 26 | 3.871 | 47.39 |
| 28 | 3.901 | 51.02 |
| 30 | 3.929 | 54.87 |
| all | 3.972 | 66.67 |

A complete set of bands would give about the cell's 144 electrons, so 77 are missing, all in transitions above 29.07 eV. One electron's strength at the energy ΔE adds (4π e² ħ²/mV)/ΔE² = 6.03 eV²/ΔE² to the static permittivity. So the permittivity here is too low, by at most 77 × 6.03/29.07² = 0.55, and by less as far as those transitions lie higher.

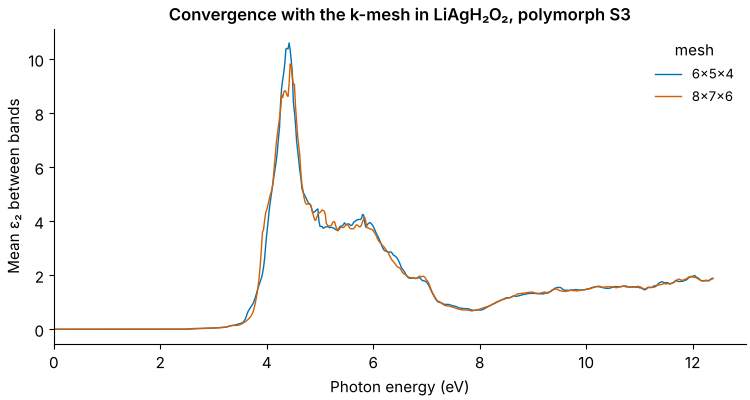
The mean ε₂ of transitions between bands on each k-mesh, as calculated, with no shift and no further smoothing.

#### The gap

The band edges were sought on the finer mesh and in a further run at the held density, at Γ and at the band edges' own points. These are VASP's levels in eV round the gap, where the edges and the least direct gap lie.

```
 k-point     2 :      -0.5000    0.0000    0.5000
  band No.  band energies     occupation
     71       1.9157      2.00000
     72       1.9157      2.00000
     73       5.1218      0.00000
     74       5.1218      0.00000
 k-point     1 :       0.0000    0.0000    0.0000
  band No.  band energies     occupation
     71       1.4467      2.00000
     72       1.5994      2.00000
     73       3.9906      0.00000
     74       5.5248      0.00000
```

So r²SCAN+rVV10 has the valence top at (-0.5, 0, 0.5) and the conduction bottom at Γ, and its gap is 3.9906 − 1.9157 = 2.075 eV. The least direct gap is 2.391 eV, at Γ.

A semilocal functional tends to make gaps too narrow, so the levels were calculated again in the hybrid HSE06. A gap needs fewer k-points than a spectrum does. It was run at 500 eV on a 3×3×3 mesh, with the band edges' own points added at no weight where the mesh lacks them. r²SCAN was run first with the same settings and no rVV10, to give the starting orbitals and a gap to compare with.

```
 k-point    11 :      -0.5000    0.0000    0.5000
  band No.  band energies     occupation
     71       1.9293      2.00000
     72       1.9293      2.00000
     73       5.1585      0.00000
     74       5.1585      0.00000
 k-point     1 :       0.0000    0.0000    0.0000
  band No.  band energies     occupation
     71       1.4628      2.00000
     72       1.6134      2.00000
     73       4.0429      0.00000
     74       5.5807      0.00000
```

Its gap is 4.0429 − 1.9293 = 2.114 eV, and its least direct gap among these few points 2.429 eV. The hybrid then took these settings and cycles.

```
ENCUT = 500
NBANDS = 80
GGA = PE
LHFCALC = True
HFSCREEN = 0.20787
PRECFOCK = Fast
```

```
       N       E                     dE             d eps       ncg     rms          rms(c)
DAV:   1    -0.124782427635E+03   -0.12478E+03   -0.12848E+00  2372   0.992E+00    0.115E+00
DAV:   2    -0.124800891286E+03   -0.18464E-01   -0.12441E-01  2728   0.404E+00    0.886E-01
DAV:   3    -0.124796170527E+03    0.47208E-02   -0.12690E-02  2360   0.131E+00    0.610E-01
DAV:   4    -0.124794750207E+03    0.14203E-02   -0.31831E-03  1992   0.625E-01    0.427E-01
DAV:   5    -0.124794279723E+03    0.47048E-03   -0.87305E-04  1232   0.261E-01    0.312E-01
DAV:   6    -0.124794028411E+03    0.25131E-03   -0.48286E-04  1160   0.222E-01    0.232E-01
DAV:   7    -0.124793916636E+03    0.11177E-03   -0.41219E-04  1008   0.153E-01
   1 F= -.12479392E+03 E0= -.12479392E+03  d E =-.238304E-36
```

These are its levels at every point that was run.

```
 k-point     1 :       0.0000    0.0000    0.0000
  band No.  band energies     occupation
     71       0.7424      2.00000
     72       0.9035      2.00000
     73       4.3707      0.00000
     74       5.7053      0.00000
 k-point     2 :       0.3333    0.0000    0.0000
  band No.  band energies     occupation
     71       0.8925      2.00000
     72       0.9089      2.00000
     73       4.7778      0.00000
     74       5.3730      0.00000
 k-point     3 :       0.0000    0.3333    0.0000
  band No.  band energies     occupation
     71       0.9215      2.00000
     72       1.0009      2.00000
     73       4.6802      0.00000
     74       5.3119      0.00000
 k-point     4 :       0.3333    0.3333    0.0000
  band No.  band energies     occupation
     71       0.1193      2.00000
     72       0.6961      2.00000
     73       4.9982      0.00000
     74       5.3885      0.00000
 k-point     5 :       0.0000    0.0000    0.3333
  band No.  band energies     occupation
     71       0.9701      2.00000
     72       0.9843      2.00000
     73       5.2182      0.00000
     74       5.7523      0.00000
 k-point     6 :       0.3333    0.0000    0.3333
  band No.  band energies     occupation
     71       1.1373      2.00000
     72       1.1428      2.00000
     73       5.4474      0.00000
     74       5.5101      0.00000
 k-point     7 :      -0.3333    0.0000    0.3333
  band No.  band energies     occupation
     71       1.1150      2.00000
     72       1.1261      2.00000
     73       5.1342      0.00000
     74       5.4705      0.00000
 k-point     8 :       0.0000    0.3333    0.3333
  band No.  band energies     occupation
     71       0.9666      2.00000
     72       1.1301      2.00000
     73       5.3609      0.00000
     74       5.5839      0.00000
 k-point     9 :       0.3333    0.3333    0.3333
  band No.  band energies     occupation
     71       0.1832      2.00000
     72       0.8056      2.00000
     73       5.5367      0.00000
     74       5.5650      0.00000
 k-point    10 :      -0.3333    0.3333    0.3333
  band No.  band energies     occupation
     71       0.3373      2.00000
     72       0.9357      2.00000
     73       5.3063      0.00000
     74       5.5779      0.00000
 k-point    11 :      -0.5000    0.0000    0.5000
  band No.  band energies     occupation
     71       1.2555      2.00000
     72       1.2555      2.00000
     73       5.4721      0.00000
     74       5.4721      0.00000
```

The valence top lies at (-0.5, 0, 0.5) and the conduction bottom at Γ, so the gap is 4.3707 − 1.2555 = 3.115 eV. Among these points the least direct gap is 3.467 eV, at Γ. At the same settings the hybrid thus changes the gap by +1.002 eV. Those settings, with no rVV10, a lower cutoff and fewer points, take the gap from r²SCAN+rVV10's 2.075 to 2.114 eV, which no error bar here covers. Against the gap of the spectrum's own bands, HSE06's lies 3.1152 − 2.0749 = 1.0403 eV higher. Moving all their empty levels up by that puts their least direct gap at 2.391 + 1.040 = 3.43 eV.

For an error bar both were run again on a 2×2×2 mesh. First r²SCAN, then HSE06:

```
 k-point     6 :       0.5000    0.0000    0.5000
  band No.  band energies     occupation
     71       1.9333      2.00000
     72       1.9333      2.00000
     73       5.1615      0.00000
     74       5.1615      0.00000
 k-point     1 :       0.0000    0.0000    0.0000
  band No.  band energies     occupation
     71       1.4658      2.00000
     72       1.6169      2.00000
     73       4.0476      0.00000
     74       5.5740      0.00000
```

```
 k-point     6 :       0.5000    0.0000    0.5000
  band No.  band energies     occupation
     71       1.2516      2.00000
     72       1.2516      2.00000
     73       5.4709      0.00000
     74       5.4709      0.00000
 k-point     1 :       0.0000    0.0000    0.0000
  band No.  band energies     occupation
     71       0.7370      2.00000
     72       0.8997      2.00000
     73       4.3759      0.00000
     74       5.7088      0.00000
```

Here the gaps are 4.0476 − 1.9333 = 2.114 eV and 4.3759 − 1.2516 = 3.124 eV, so the hybrid's change is +1.010 eV. HSE06's gaps on the two meshes differ by |3.1152 − 3.1243| = 0.0091 eV.

Heavy atoms' orbitals make up part of the band edges, so r²SCAN was also run with spinors and spin–orbit coupling, self-consistently on a 2×2×2 mesh with the band edges' own points added. Without the coupling it gave edges that are already printed above. These are the edges with it, where each level holds one electron.

```
 k-point     6 :       0.5000    0.0000    0.5000
  band No.  band energies     occupation
    141       1.9465      1.00000
    142       1.9465      1.00000
    143       1.9465      1.00000
    144       1.9465      1.00000
    145       5.1624      0.00000
    146       5.1624      0.00000
    147       5.1624      0.00000
    148       5.1624      0.00000
 k-point     1 :       0.0000    0.0000    0.0000
  band No.  band energies     occupation
    141       1.4833      1.00000
    142       1.4833      1.00000
    143       1.6360      1.00000
    144       1.6360      1.00000
    145       4.0508      0.00000
    146       4.0508      0.00000
    147       5.5702      0.00000
    148       5.5702      0.00000
```

The gap goes from 4.0476 − 1.9333 = 2.114 eV to 4.0508 − 1.9465 = 2.104 eV, a change of -0.010 eV. Added to HSE06's gap, that gives 3.11 eV. The spectrum below leaves the coupling out.

#### Which transitions are allowed

A transition's oscillator strength along an axis is f = ΔE |r|² / (ħ²/2m), with r the dipole between its two states, read from VASP's file WAVEDER. It is added up over degenerate levels, for one spin. ħ²/2m is 3.810 eV Å². Here and below, physical constants are CODATA's. V1 is the highest filled band and C1 the lowest empty one. Here a transition counts as allowed if f reaches 0.05 along some axis, as forbidden if it stays under 0.001, and as weak in between. These are the lowest at the points of the further run, among those from at most the 11 highest filled bands to at most the 7 lowest empty ones, with r²SCAN+rVV10's own energies.

At Γ:

| ΔE (eV) | From | To | r² along x, y, z (Å²) | f along x | f along y | f along z | Kind |
| --- | --- | --- | --- | --- | --- | --- | --- |
| 2.391 | V1 (Ag d 66% and O p 29%) | C1 (Ag d 46%, O p 22%, O s 17% and Ag s 11%) | 0.0000, 0.0000, 0.0000 | 0.0000 | 0.0000 | 0.0000 | forbidden |
| 2.544 | V2 (Ag d 68% and O p 27%) | C1 (Ag d 46%, O p 22%, O s 17% and Ag s 11%) | 0.1469, 0.0000, 0.0085 | 0.0981 | 0.0000 | 0.0057 | allowed |
| 2.574 | V3 (Ag d 70% and O p 23%) | C1 (Ag d 46%, O p 22%, O s 17% and Ag s 11%) | 0.0000, 0.0000, 0.0000 | 0.0000 | 0.0000 | 0.0000 | forbidden |
| 3.426 | V4 (O p 62% and Ag d 35%) | C1 (Ag d 46%, O p 22%, O s 17% and Ag s 11%) | 0.0094, 0.0000, 0.1392 | 0.0084 | 0.0000 | 0.1252 | allowed |
| 3.634 | V5 (O p 59% and Ag d 37%) | C1 (Ag d 46%, O p 22%, O s 17% and Ag s 11%) | 0.0000, 0.0000, 0.0000 | 0.0000 | 0.0000 | 0.0000 | forbidden |
| 3.663 | V6 (O p 53% and Ag d 43%) | C1 (Ag d 46%, O p 22%, O s 17% and Ag s 11%) | 0.0339, 0.0000, 0.0179 | 0.0326 | 0.0000 | 0.0172 | weak |
| 3.666 | V7 (O p 48% and Ag d 48%) | C1 (Ag d 46%, O p 22%, O s 17% and Ag s 11%) | 0.0000, 0.0000, 0.0000 | 0.0000 | 0.0000 | 0.0000 | forbidden |
| 3.772 | V8 (O p 53% and Ag d 44%) | C1 (Ag d 46%, O p 22%, O s 17% and Ag s 11%) | 0.0000, 0.0062, 0.0000 | 0.0000 | 0.0061 | 0.0000 | weak |
| 3.872 | V9 (O p 84% and Ag d 13%) | C1 (Ag d 46%, O p 22%, O s 17% and Ag s 11%) | 0.0000, 0.3684, 0.0000 | 0.0000 | 0.3744 | 0.0000 | allowed |
| 3.925 | V1 (Ag d 66% and O p 29%) | C2 (Ag p 59% and O p 33%) | 0.0180, 0.0000, 2.9724 | 0.0185 | 0.0000 | 3.0624 | allowed |
| 4.009 | V10 (Ag d 50% and O p 46%) | C1 (Ag d 46%, O p 22%, O s 17% and Ag s 11%) | 0.0000, 0.0000, 0.0000 | 0.0000 | 0.0000 | 0.0000 | forbidden |
| 4.014 | V11 (O p 67% and Ag d 30%) | C1 (Ag d 46%, O p 22%, O s 17% and Ag s 11%) | 0.0000, 0.0000, 0.0000 | 0.0000 | 0.0000 | 0.0000 | forbidden |

At (-0.5, 0, 0.5):

| ΔE (eV) | From | To | r² along x, y, z (Å²) | f along x | f along y | f along z | Kind |
| --- | --- | --- | --- | --- | --- | --- | --- |
| 3.206 | V1+2 (Ag d 62% and O p 33%) | C1+2 (O p 43% and Ag d 37%) | 0.0129, 0.0614, 0.0070 | 0.0109 | 0.0516 | 0.0059 | allowed |
| 3.872 | V1+2 (Ag d 62% and O p 33%) | C3+4 (Ag p 59% and O p 30%) | 0.1442, 4.7381, 1.1383 | 0.1466 | 4.8148 | 1.1567 | allowed |
| 4.584 | V3+4 (O p 63% and Ag d 33%) | C1+2 (O p 43% and Ag d 37%) | 0.0654, 0.0334, 0.2867 | 0.0787 | 0.0402 | 0.3450 | allowed |
| 4.688 | V5+6 (O p 58% and Ag d 38%) | C1+2 (O p 43% and Ag d 37%) | 0.0000, 0.0306, 0.0116 | 0.0000 | 0.0377 | 0.0143 | weak |
| 4.909 | V7+8 (O p 54% and Ag d 43%) | C1+2 (O p 43% and Ag d 37%) | 0.2336, 0.0021, 0.0009 | 0.3010 | 0.0027 | 0.0011 | allowed |
| 5.124 | V9+10 (O p 53% and Ag d 40%) | C1+2 (O p 43% and Ag d 37%) | 0.0015, 0.0781, 0.2637 | 0.0020 | 0.1051 | 0.3546 | allowed |
| 5.250 | V3+4 (O p 63% and Ag d 33%) | C3+4 (Ag p 59% and O p 30%) | 0.0552, 0.0140, 0.0053 | 0.0761 | 0.0193 | 0.0074 | allowed |
| 5.354 | V5+6 (O p 58% and Ag d 38%) | C3+4 (Ag p 59% and O p 30%) | 0.0278, 0.0254, 0.0066 | 0.0391 | 0.0357 | 0.0093 | weak |
| 5.574 | V7+8 (O p 54% and Ag d 43%) | C3+4 (Ag p 59% and O p 30%) | 0.0251, 0.0003, 0.0013 | 0.0367 | 0.0004 | 0.0019 | weak |
| 5.790 | V9+10 (O p 53% and Ag d 40%) | C3+4 (Ag p 59% and O p 30%) | 0.1213, 0.0024, 0.0024 | 0.1844 | 0.0037 | 0.0037 | allowed |
| 6.192 | V1+2 (Ag d 62% and O p 33%) | C5+6 (O p 40% and O s 22%) | 0.0184, 0.0047, 0.0088 | 0.0300 | 0.0077 | 0.0143 | weak |
| 7.570 | V3+4 (O p 63% and Ag d 33%) | C5+6 (O p 40% and O s 22%) | 0.0000, 0.0038, 0.0030 | 0.0000 | 0.0076 | 0.0059 | weak |

The lowest transition, at Γ, goes from Ag d 66% and O p 29% to Ag d 46%, O p 22%, O s 17% and Ag s 11%. It is forbidden. The lowest allowed one at the points listed lies 0.153 eV higher, at Γ.

#### The spectrum

These are rows of VASP's imaginary part, every 0.1 eV and then every 0.5, on the 8×7×6 mesh, from just under the gap, before any shift.

```
  frequency dependent IMAGINARY DIELECTRIC FUNCTION (independent particle, no local field effects) density-density
     E(ev)      X         Y         Z        XY        YZ        ZX
    2.100000    0.000000    0.000000    0.000000    0.000000    0.000000    0.000000
    2.200000    0.000000    0.000000    0.000000    0.000000    0.000000    0.000000
    2.300000    0.000000    0.000000    0.000000    0.000000    0.000000    0.000000
    2.400000    0.000245    0.000008    0.000011    0.000000    0.000000    0.000050
    2.500000    0.025688    0.001047    0.001047    0.000000    0.000000    0.004893
    2.600000    0.069450    0.004091    0.003094    0.000000    0.000000    0.012517
    2.700000    0.087139    0.007918    0.004910    0.000000    0.000000    0.014316
    2.800000    0.070312    0.014532    0.005577    0.000000    0.000000    0.007669
    2.900000    0.078414    0.023139    0.009115    0.000000    0.000000    0.005455
    3.000000    0.081229    0.039714    0.015455    0.000000    0.000000    0.001809
    3.100000    0.083415    0.068114    0.025777    0.000000    0.000000   -0.004804
    3.200000    0.085064    0.089601    0.043172    0.000000    0.000000   -0.012288
    3.300000    0.080139    0.195366    0.091294    0.000000    0.000000   -0.034810
    3.400000    0.069100    0.245163    0.108808    0.000000    0.000000   -0.039545
    3.500000    0.071180    0.248322    0.194480    0.000000    0.000000   -0.059886
    3.600000    0.089037    0.280380    0.476307    0.000000    0.000000   -0.125522
    3.700000    0.122446    0.341760    0.969472    0.000000    0.000000   -0.228382
    3.800000    0.230232    0.761170    2.366382    0.000000    0.000000   -0.520663
    3.900000    0.438827    3.466710    5.165954    0.000000    0.000000   -1.184472
    4.000000    0.442436    7.915928    4.884806    0.000000    0.000000   -1.105220
    4.100000    0.441847   10.172248    4.915175    0.000000    0.000000   -0.971724
    4.200000    0.598548   12.195331    8.860274    0.000000    0.000000   -1.472354
    4.300000    0.813792   13.174279   11.729949    0.000000    0.000000   -1.835270
    4.400000    1.130040   11.617020   13.061441    0.000000    0.000000   -2.043396
    4.500000    1.507083   12.066162   13.610270    0.000000    0.000000   -1.974503
    4.600000    1.557483    8.752856   10.091849    0.000000    0.000000   -0.867387
    4.700000    2.266799    5.934839    6.406036    0.000000    0.000000   -0.371454
    4.800000    3.792752    4.991859    5.158500    0.000000    0.000000    0.146103
    4.900000    4.099842    3.901005    4.146480    0.000000    0.000000    0.291880
    5.000000    5.312022    3.687826    3.996597    0.000000    0.000000    0.281544
    5.100000    5.672889    3.561512    3.641168    0.000000    0.000000    0.878517
    5.200000    5.917096    3.047431    2.527090    0.000000    0.000000    1.343797
    5.300000    6.515040    2.597363    2.266225    0.000000    0.000000    1.264095
    5.400000    6.724088    2.354084    2.297557    0.000000    0.000000    1.125825
    5.500000    7.343391    2.103561    2.181243    0.000000    0.000000    1.101326
    5.600000    7.097866    1.969383    2.117741    0.000000    0.000000    0.944517
    5.700000    7.052099    2.533544    2.004401    0.000000    0.000000    0.715004
    5.800000    6.525358    3.409344    2.079416    0.000000    0.000000    0.476513
    5.900000    6.422552    1.886909    2.969900    0.000000    0.000000    0.290316
    6.000000    6.144485    1.841514    2.912879    0.000000    0.000000    0.280115
    6.100000    5.632192    1.947178    2.242165    0.000000    0.000000    0.379300
    6.200000    5.344354    1.909523    1.907541    0.000000    0.000000    0.429042
    6.300000    5.030713    1.724398    1.505219    0.000000    0.000000    0.452746
    6.400000    4.729331    1.422774    1.213299    0.000000    0.000000    0.414751
    6.500000    4.389585    1.246117    1.175950    0.000000    0.000000    0.491178
    6.600000    3.959816    0.999122    1.102503    0.000000    0.000000    0.525322
    6.700000    3.756512    0.904442    1.063189    0.000000    0.000000    0.533163
    6.800000    3.771271    0.834869    1.036441    0.000000    0.000000    0.604031
    6.900000    3.857613    0.858871    1.070771    0.000000    0.000000    0.645525
    7.000000    3.545743    0.855093    1.063180    0.000000    0.000000    0.600374
    7.100000    2.369260    0.850889    0.995680    0.000000    0.000000    0.358083
    7.200000    1.481791    0.840550    0.874038    0.000000    0.000000    0.163396
    7.300000    1.208905    0.812962    0.809487    0.000000    0.000000    0.101445
    7.400000    1.065037    0.726423    0.787022    0.000000    0.000000    0.089647
    7.500000    0.968454    0.680951    0.799580    0.000000    0.000000    0.075301
    7.600000    0.860304    0.646677    0.729654    0.000000    0.000000    0.101833
    7.700000    0.817684    0.632648    0.690857    0.000000    0.000000    0.125880
    7.800000    0.814435    0.628159    0.674455    0.000000    0.000000    0.144925
    7.900000    0.734379    0.675234    0.694262    0.000000    0.000000    0.123312
    8.000000    0.744685    0.731736    0.769783    0.000000    0.000000    0.085486
    8.100000    0.818212    0.797330    0.821863    0.000000    0.000000    0.101767
    8.200000    0.827384    0.891117    0.927308    0.000000    0.000000    0.096484
    8.300000    0.924110    0.971111    1.009931    0.000000    0.000000    0.104978
    8.400000    1.066435    1.103240    1.061893    0.000000    0.000000    0.106541
    8.500000    1.138308    1.227122    1.071213    0.000000    0.000000    0.114493
    8.600000    1.210226    1.308508    1.055059    0.000000    0.000000    0.117662
    8.700000    1.408030    1.468220    1.051216    0.000000    0.000000    0.078534
    8.800000    1.553065    1.478680    0.983626    0.000000    0.000000    0.062755
    8.900000    1.624653    1.535830    0.923643    0.000000    0.000000    0.039724
    9.000000    1.756380    1.485487    0.880755    0.000000    0.000000    0.052946
    9.100000    1.702605    1.387105    0.858530    0.000000    0.000000    0.087707
    9.200000    1.809137    1.458412    0.841118    0.000000    0.000000    0.142022
    9.300000    1.794484    1.436664    0.831912    0.000000    0.000000    0.116558
    9.400000    2.056660    1.471903    0.921935    0.000000    0.000000    0.115398
    9.500000    2.011863    1.389384    0.887367    0.000000    0.000000    0.144070
    9.600000    1.879857    1.408343    0.895805    0.000000    0.000000    0.149014
    9.700000    1.830370    1.506578    0.972084    0.000000    0.000000    0.147625
    9.800000    1.770837    1.465611    1.031527    0.000000    0.000000    0.131512
    9.900000    1.715496    1.491492    1.126635    0.000000    0.000000    0.138052
   10.000000    1.658220    1.524910    1.263493    0.000000    0.000000    0.127381
   10.100000    1.562282    1.657243    1.340806    0.000000    0.000000    0.089255
   10.200000    1.585924    1.715013    1.469817    0.000000    0.000000    0.042769
   10.300000    1.498851    1.646893    1.526456    0.000000    0.000000    0.020583
   10.400000    1.526514    1.545885    1.637608    0.000000    0.000000   -0.058932
   10.500000    1.611441    1.447923    1.659579    0.000000    0.000000   -0.046441
   10.600000    1.606401    1.437161    1.625891    0.000000    0.000000   -0.053267
   10.700000    1.654532    1.457160    1.699333    0.000000    0.000000   -0.079005
   10.800000    1.595723    1.409997    1.701767    0.000000    0.000000   -0.051853
   10.900000    1.654481    1.419687    1.648547    0.000000    0.000000   -0.062816
   11.000000    1.636913    1.451689    1.617303    0.000000    0.000000   -0.086135
   11.100000    1.515057    1.331616    1.623212    0.000000    0.000000   -0.090695
   11.200000    1.568504    1.367275    1.705889    0.000000    0.000000   -0.088792
   11.300000    1.588887    1.389967    1.846686    0.000000    0.000000   -0.090406
   11.400000    1.560477    1.525203    1.868972    0.000000    0.000000   -0.150881
   11.500000    1.574632    1.633998    1.811596    0.000000    0.000000   -0.154685
   11.600000    1.487225    1.764285    1.830737    0.000000    0.000000   -0.153027
   11.700000    1.536438    1.959815    1.875829    0.000000    0.000000   -0.185670
   11.800000    1.531350    2.017431    1.896628    0.000000    0.000000   -0.185041
   11.900000    1.523387    2.123283    2.025943    0.000000    0.000000   -0.172188
   12.000000    1.452642    2.239899    2.125386    0.000000    0.000000   -0.214152
   12.100000    1.406233    2.224759    1.988852    0.000000    0.000000   -0.232666
   12.200000    1.355146    2.109325    1.895891    0.000000    0.000000   -0.154316
   12.300000    1.431023    2.052794    1.924778    0.000000    0.000000   -0.182849
   12.500000    1.464616    2.007842    1.915847    0.000000    0.000000   -0.281484
   13.000000    1.532795    1.963302    2.101674    0.000000    0.000000   -0.232275
   13.500000    1.423488    1.912486    1.720834    0.000000    0.000000   -0.039512
   14.000000    1.496667    2.028146    1.706690    0.000000    0.000000   -0.017951
   14.500000    1.535570    2.215312    2.003743    0.000000    0.000000   -0.055965
   15.000000    1.642340    2.485952    2.047285    0.000000    0.000000   -0.078177
   15.500000    1.570083    2.251885    2.095013    0.000000    0.000000   -0.048311
   16.000000    1.518580    2.027873    2.068549    0.000000    0.000000   -0.083774
   16.500000    1.520685    1.769293    1.903469    0.000000    0.000000   -0.139239
   17.000000    1.345052    1.688263    1.850065    0.000000    0.000000   -0.193713
   17.500000    1.298456    1.522575    1.787867    0.000000    0.000000   -0.265313
   18.000000    1.230723    1.307244    1.322589    0.000000    0.000000   -0.154780
   18.500000    1.091923    1.263642    1.311107    0.000000    0.000000   -0.123463
   19.000000    1.109280    1.146431    1.287199    0.000000    0.000000   -0.125574
   19.500000    1.026998    1.191877    1.195689    0.000000    0.000000   -0.125562
   20.000000    0.923737    1.227701    1.058546    0.000000    0.000000   -0.095141
   20.500000    0.864400    1.057855    0.949163    0.000000    0.000000   -0.047682
   21.000000    0.878082    1.025471    0.956400    0.000000    0.000000   -0.054325
   21.500000    0.854760    0.859534    0.836489    0.000000    0.000000   -0.029472
   22.000000    0.789918    0.818203    0.816908    0.000000    0.000000   -0.009200
   22.500000    0.826045    0.792364    0.804550    0.000000    0.000000   -0.041288
   23.000000    0.806661    0.686212    0.771705    0.000000    0.000000    0.010144
   23.500000    0.831967    0.778496    0.797814    0.000000    0.000000    0.033839
```

Every transition under 30 eV was moved up by the 1.040 eV that brings the gap to HSE06's, with its dipole kept, and ε₁ was found again. That takes the mean static permittivity from 3.96 to 3.57, with principal values from 3.36 to 3.72.

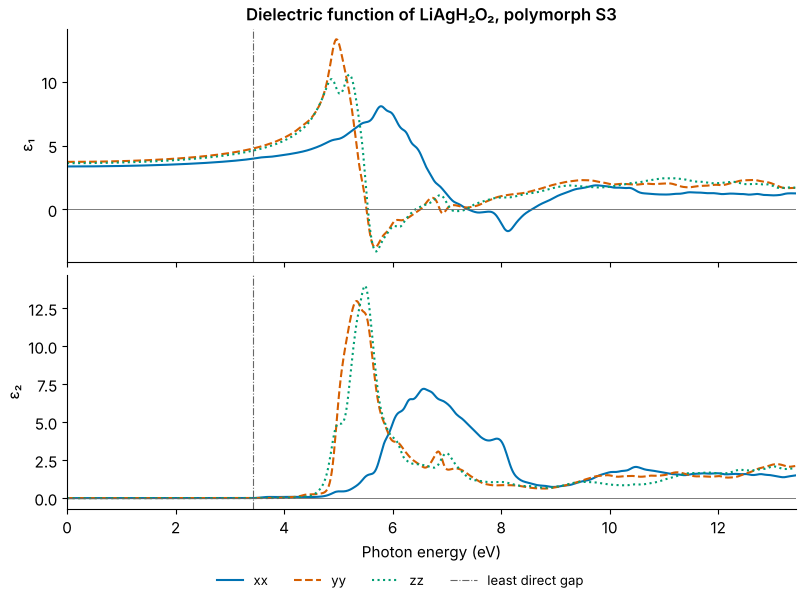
The real (top) and imaginary (bottom) diagonal parts of the dielectric tensor from independent transitions in r²SCAN+rVV10, moved up by 1.04 eV to HSE06's gap, smoothed by 0.05 eV.

The table gives the tensor that results, in the axes above, each value as a mean over 0.02 eV. The complex index is n + ik = √ε, the absorption coefficient is α = 4πk/λ, and the reflectance face on is |(√ε − 1)/(√ε + 1)|². In the table n, k and α are those of the mean of the tensor's diagonal, and R is the mean over its three principal polarisations.

| Energy (eV) | ε₁ xx | ε₁ yy | ε₁ zz | ε₁ xz | ε₂ xx | ε₂ yy | ε₂ zz | ε₂ xz | n | k | α (1/µm) | R (%) |
| --- | --- | --- | --- | --- | --- | --- | --- | --- | --- | --- | --- | --- |
| 0.0 | 3.37 | 3.72 | 3.62 | -0.05 | 0.00 | 0.00 | 0.00 | 0.00 | 1.889 | 0.000 | 0.00 | 9.5 |
| 0.5 | 3.37 | 3.74 | 3.63 | -0.05 | 0.00 | 0.00 | 0.00 | 0.00 | 1.892 | 0.000 | 0.00 | 9.5 |
| 1.0 | 3.40 | 3.78 | 3.67 | -0.05 | 0.00 | 0.00 | 0.00 | 0.00 | 1.902 | 0.000 | 0.00 | 9.7 |
| 1.5 | 3.45 | 3.86 | 3.75 | -0.05 | 0.00 | 0.00 | 0.00 | 0.00 | 1.919 | 0.000 | 0.00 | 9.9 |
| 2.0 | 3.52 | 3.98 | 3.86 | -0.06 | 0.00 | 0.00 | 0.00 | 0.00 | 1.946 | 0.000 | 0.00 | 10.3 |
| 2.5 | 3.63 | 4.15 | 4.02 | -0.07 | 0.00 | 0.00 | 0.00 | 0.00 | 1.984 | 0.000 | 0.00 | 10.9 |
| 2.6 | 3.65 | 4.20 | 4.07 | -0.07 | 0.00 | 0.00 | 0.00 | 0.00 | 1.993 | 0.000 | 0.00 | 11.0 |
| 2.7 | 3.68 | 4.24 | 4.11 | -0.08 | 0.00 | 0.00 | 0.00 | 0.00 | 2.003 | 0.000 | 0.00 | 11.1 |
| 2.8 | 3.71 | 4.30 | 4.16 | -0.08 | 0.00 | 0.00 | 0.00 | 0.00 | 2.014 | 0.000 | 0.00 | 11.3 |
| 2.9 | 3.74 | 4.35 | 4.22 | -0.08 | 0.00 | 0.00 | 0.00 | 0.00 | 2.026 | 0.000 | 0.00 | 11.5 |
| 3.0 | 3.78 | 4.42 | 4.27 | -0.09 | 0.00 | 0.00 | 0.00 | 0.00 | 2.039 | 0.000 | 0.00 | 11.7 |
| 3.1 | 3.82 | 4.49 | 4.34 | -0.09 | 0.00 | 0.00 | 0.00 | 0.00 | 2.053 | 0.000 | 0.00 | 11.9 |
| 3.2 | 3.86 | 4.56 | 4.41 | -0.10 | 0.00 | 0.00 | 0.00 | 0.00 | 2.068 | 0.000 | 0.00 | 12.1 |
| 3.3 | 3.90 | 4.64 | 4.49 | -0.10 | 0.00 | 0.00 | 0.00 | 0.00 | 2.085 | 0.000 | 0.00 | 12.3 |
| 3.4 | 3.96 | 4.74 | 4.57 | -0.11 | 0.00 | 0.00 | 0.00 | 0.00 | 2.103 | 0.000 | 0.00 | 12.6 |
| 3.5 | 4.03 | 4.84 | 4.67 | -0.12 | 0.01 | 0.00 | 0.00 | 0.00 | 2.124 | 0.001 | 0.03 | 12.9 |
| 3.6 | 4.09 | 4.96 | 4.78 | -0.13 | 0.05 | 0.00 | 0.00 | 0.01 | 2.146 | 0.005 | 0.17 | 13.2 |
| 3.7 | 4.11 | 5.09 | 4.90 | -0.15 | 0.08 | 0.01 | 0.00 | 0.01 | 2.168 | 0.007 | 0.27 | 13.5 |
| 3.8 | 4.14 | 5.24 | 5.04 | -0.17 | 0.07 | 0.01 | 0.00 | 0.01 | 2.192 | 0.006 | 0.25 | 13.9 |
| 3.9 | 4.20 | 5.41 | 5.19 | -0.19 | 0.08 | 0.02 | 0.01 | 0.01 | 2.221 | 0.008 | 0.30 | 14.3 |
| 4.0 | 4.26 | 5.60 | 5.38 | -0.21 | 0.08 | 0.03 | 0.01 | 0.00 | 2.254 | 0.009 | 0.38 | 14.8 |
| 4.1 | 4.33 | 5.83 | 5.59 | -0.24 | 0.08 | 0.05 | 0.02 | 0.00 | 2.291 | 0.011 | 0.48 | 15.3 |
| 4.2 | 4.40 | 6.09 | 5.85 | -0.27 | 0.08 | 0.08 | 0.03 | -0.01 | 2.334 | 0.014 | 0.61 | 15.9 |
| 4.3 | 4.49 | 6.43 | 6.16 | -0.32 | 0.08 | 0.13 | 0.06 | -0.02 | 2.386 | 0.019 | 0.82 | 16.6 |
| 4.4 | 4.59 | 6.73 | 6.52 | -0.35 | 0.07 | 0.25 | 0.11 | -0.04 | 2.438 | 0.030 | 1.33 | 17.3 |
| 4.5 | 4.71 | 7.13 | 7.04 | -0.43 | 0.07 | 0.24 | 0.13 | -0.04 | 2.509 | 0.029 | 1.34 | 18.3 |
| 4.6 | 4.87 | 7.72 | 7.74 | -0.54 | 0.08 | 0.27 | 0.35 | -0.10 | 2.603 | 0.044 | 2.07 | 19.5 |
| 4.7 | 5.04 | 8.56 | 8.59 | -0.66 | 0.11 | 0.31 | 0.73 | -0.18 | 2.721 | 0.070 | 3.35 | 21.0 |
| 4.8 | 5.26 | 10.04 | 9.82 | -0.87 | 0.18 | 0.46 | 1.62 | -0.37 | 2.896 | 0.129 | 6.30 | 23.1 |
| 4.9 | 5.46 | 12.67 | 10.52 | -0.98 | 0.33 | 1.76 | 3.83 | -0.83 | 3.107 | 0.318 | 15.78 | 25.9 |
| 5.0 | 5.49 | 13.46 | 8.92 | -0.43 | 0.45 | 6.80 | 4.83 | -1.16 | 3.116 | 0.647 | 32.76 | 27.1 |
| 5.1 | 5.67 | 11.30 | 9.24 | -0.29 | 0.43 | 9.56 | 4.80 | -1.00 | 3.064 | 0.805 | 41.59 | 27.8 |
| 5.2 | 6.00 | 9.40 | 11.05 | -0.49 | 0.51 | 11.52 | 7.29 | -1.23 | 3.141 | 1.025 | 54.02 | 30.4 |
| 5.3 | 6.31 | 6.40 | 9.75 | -0.24 | 0.72 | 13.09 | 10.57 | -1.68 | 3.045 | 1.335 | 71.71 | 32.7 |
| 5.4 | 6.63 | 2.57 | 6.44 | 0.30 | 0.98 | 12.74 | 12.65 | -1.94 | 2.778 | 1.582 | 86.59 | 34.6 |
| 5.5 | 6.78 | 0.92 | 1.79 | 1.35 | 1.49 | 12.84 | 14.95 | -2.39 | 2.590 | 1.884 | 105.01 | 37.9 |
| 5.6 | 6.90 | -2.78 | -2.48 | 2.23 | 1.56 | 10.09 | 11.48 | -1.35 | 2.034 | 1.895 | 107.58 | 40.5 |
| 5.7 | 7.76 | -3.10 | -3.64 | 2.00 | 1.75 | 6.83 | 7.54 | -0.59 | 1.692 | 1.588 | 91.74 | 41.3 |
| 5.8 | 8.26 | -2.09 | -2.41 | 1.94 | 3.17 | 5.22 | 5.49 | -0.04 | 1.738 | 1.330 | 78.20 | 38.5 |
| 5.9 | 7.58 | -1.87 | -1.94 | 1.62 | 4.02 | 4.46 | 4.50 | 0.27 | 1.697 | 1.275 | 76.22 | 36.9 |
| 6.0 | 7.58 | -1.00 | -1.21 | 1.51 | 5.08 | 3.65 | 4.00 | 0.11 | 1.789 | 1.187 | 72.18 | 33.2 |
| 6.1 | 6.60 | -0.75 | -1.31 | 1.74 | 5.68 | 3.78 | 3.72 | 0.64 | 1.755 | 1.252 | 77.42 | 33.4 |
| 6.2 | 6.15 | -0.82 | -0.94 | 1.32 | 5.69 | 3.20 | 2.56 | 1.31 | 1.666 | 1.145 | 71.93 | 31.9 |
| 6.3 | 5.64 | -0.61 | -0.46 | 0.73 | 6.84 | 2.76 | 2.37 | 1.31 | 1.702 | 1.172 | 74.84 | 28.6 |
| 6.4 | 5.11 | -0.29 | 0.00 | 0.45 | 6.45 | 2.43 | 2.21 | 1.13 | 1.679 | 1.100 | 71.38 | 24.4 |
| 6.5 | 4.60 | -0.04 | 0.19 | 0.26 | 6.99 | 2.20 | 2.21 | 1.13 | 1.688 | 1.124 | 74.08 | 22.9 |
| 6.6 | 3.38 | 0.39 | 0.35 | -0.01 | 7.20 | 1.89 | 2.15 | 0.99 | 1.637 | 1.144 | 76.50 | 20.6 |
| 6.7 | 2.84 | 0.95 | 0.52 | -0.18 | 7.07 | 2.29 | 2.05 | 0.79 | 1.658 | 1.147 | 77.87 | 19.7 |
| 6.8 | 2.01 | 0.92 | 0.88 | -0.23 | 6.56 | 2.91 | 1.92 | 0.54 | 1.624 | 1.169 | 80.59 | 19.9 |
| 6.9 | 1.79 | -0.98 | 1.27 | -0.14 | 6.48 | 2.83 | 2.63 | 0.35 | 1.539 | 1.294 | 90.52 | 26.2 |
| 7.0 | 1.20 | 0.13 | 0.49 | 0.02 | 6.23 | 1.80 | 3.09 | 0.21 | 1.477 | 1.255 | 89.04 | 23.2 |
| 7.1 | 0.64 | 0.35 | -0.16 | 0.13 | 5.91 | 1.93 | 2.52 | 0.35 | 1.368 | 1.262 | 90.83 | 23.7 |
| 7.2 | 0.48 | 0.28 | -0.11 | 0.12 | 5.40 | 1.97 | 2.03 | 0.42 | 1.296 | 1.210 | 88.29 | 22.9 |
| 7.3 | 0.23 | 0.19 | -0.09 | 0.09 | 5.19 | 1.81 | 1.64 | 0.45 | 1.223 | 1.179 | 87.20 | 22.6 |
| 7.4 | 0.03 | 0.14 | 0.10 | 0.05 | 4.80 | 1.54 | 1.31 | 0.43 | 1.149 | 1.109 | 83.21 | 20.8 |
| 7.5 | -0.16 | 0.25 | 0.41 | 0.09 | 4.41 | 1.33 | 1.17 | 0.44 | 1.113 | 1.035 | 78.67 | 18.0 |
| 7.6 | -0.25 | 0.36 | 0.54 | 0.05 | 4.02 | 1.08 | 1.13 | 0.51 | 1.073 | 0.968 | 74.55 | 16.1 |
| 7.7 | -0.22 | 0.58 | 0.68 | -0.01 | 3.81 | 0.92 | 1.08 | 0.52 | 1.076 | 0.900 | 70.24 | 13.9 |
| 7.8 | -0.15 | 0.75 | 0.80 | -0.03 | 3.77 | 0.87 | 1.05 | 0.58 | 1.099 | 0.862 | 68.16 | 12.7 |
| 7.9 | -0.36 | 0.94 | 0.92 | -0.14 | 4.01 | 0.82 | 1.05 | 0.68 | 1.123 | 0.871 | 69.78 | 12.7 |
| 8.0 | -1.07 | 1.04 | 0.94 | -0.34 | 3.91 | 0.85 | 1.06 | 0.67 | 1.065 | 0.912 | 73.96 | 14.4 |
| 8.1 | -1.82 | 1.12 | 0.93 | -0.54 | 2.97 | 0.85 | 1.03 | 0.48 | 0.921 | 0.879 | 72.13 | 16.8 |
| 8.2 | -1.53 | 1.18 | 0.96 | -0.52 | 1.80 | 0.85 | 0.91 | 0.23 | 0.839 | 0.708 | 58.84 | 17.5 |
| 8.3 | -0.90 | 1.23 | 1.06 | -0.41 | 1.34 | 0.83 | 0.85 | 0.14 | 0.887 | 0.567 | 47.69 | 15.0 |
| 8.4 | -0.46 | 1.27 | 1.18 | -0.31 | 1.09 | 0.76 | 0.78 | 0.09 | 0.939 | 0.468 | 39.83 | 12.0 |
| 8.5 | -0.16 | 1.37 | 1.26 | -0.26 | 1.00 | 0.70 | 0.80 | 0.08 | 0.999 | 0.418 | 35.97 | 9.3 |
| 8.6 | 0.09 | 1.48 | 1.29 | -0.20 | 0.90 | 0.66 | 0.76 | 0.09 | 1.044 | 0.369 | 32.13 | 6.9 |
| 8.7 | 0.35 | 1.60 | 1.38 | -0.19 | 0.83 | 0.64 | 0.70 | 0.12 | 1.103 | 0.328 | 28.92 | 5.0 |
| 8.8 | 0.56 | 1.72 | 1.49 | -0.19 | 0.83 | 0.62 | 0.69 | 0.14 | 1.162 | 0.307 | 27.36 | 4.1 |
| 8.9 | 0.75 | 1.86 | 1.62 | -0.21 | 0.73 | 0.64 | 0.67 | 0.13 | 1.219 | 0.279 | 25.18 | 3.6 |
| 9.0 | 0.97 | 1.97 | 1.74 | -0.21 | 0.73 | 0.71 | 0.73 | 0.10 | 1.280 | 0.282 | 25.76 | 3.6 |
| 9.1 | 1.17 | 2.07 | 1.79 | -0.17 | 0.79 | 0.77 | 0.80 | 0.09 | 1.329 | 0.296 | 27.34 | 3.9 |
| 9.2 | 1.30 | 2.16 | 1.88 | -0.17 | 0.83 | 0.85 | 0.87 | 0.10 | 1.370 | 0.311 | 28.95 | 4.3 |
| 9.3 | 1.49 | 2.21 | 1.87 | -0.17 | 0.89 | 0.95 | 0.99 | 0.11 | 1.404 | 0.336 | 31.67 | 4.8 |
| 9.4 | 1.63 | 2.28 | 1.84 | -0.16 | 1.02 | 1.04 | 1.04 | 0.10 | 1.431 | 0.361 | 34.44 | 5.4 |
| 9.5 | 1.67 | 2.30 | 1.80 | -0.16 | 1.11 | 1.17 | 1.07 | 0.11 | 1.440 | 0.387 | 37.25 | 5.8 |
| 9.6 | 1.76 | 2.28 | 1.76 | -0.18 | 1.17 | 1.27 | 1.06 | 0.13 | 1.448 | 0.403 | 39.17 | 6.0 |
| 9.7 | 1.88 | 2.26 | 1.75 | -0.20 | 1.29 | 1.40 | 1.04 | 0.10 | 1.464 | 0.424 | 41.72 | 6.4 |
| 9.8 | 1.89 | 2.15 | 1.72 | -0.20 | 1.50 | 1.46 | 1.00 | 0.08 | 1.457 | 0.453 | 44.98 | 6.6 |
| 9.9 | 1.83 | 2.11 | 1.73 | -0.18 | 1.60 | 1.50 | 0.94 | 0.04 | 1.451 | 0.464 | 46.57 | 6.8 |
| 10.0 | 1.79 | 1.98 | 1.78 | -0.14 | 1.73 | 1.51 | 0.89 | 0.03 | 1.442 | 0.477 | 48.34 | 6.9 |
| 10.1 | 1.68 | 1.94 | 1.85 | -0.11 | 1.69 | 1.41 | 0.86 | 0.07 | 1.427 | 0.462 | 47.29 | 6.7 |
| 10.2 | 1.71 | 2.02 | 1.90 | -0.10 | 1.79 | 1.41 | 0.85 | 0.12 | 1.448 | 0.467 | 48.26 | 7.0 |
| 10.3 | 1.63 | 1.98 | 1.98 | -0.17 | 1.77 | 1.45 | 0.83 | 0.14 | 1.443 | 0.468 | 48.86 | 7.1 |
| 10.4 | 1.70 | 1.97 | 2.08 | -0.15 | 1.98 | 1.47 | 0.89 | 0.10 | 1.469 | 0.494 | 52.05 | 7.7 |
| 10.5 | 1.41 | 1.92 | 2.08 | -0.15 | 2.10 | 1.42 | 0.91 | 0.14 | 1.438 | 0.514 | 54.66 | 8.0 |
| 10.6 | 1.26 | 1.99 | 2.17 | -0.18 | 1.93 | 1.41 | 0.88 | 0.14 | 1.431 | 0.491 | 52.79 | 7.8 |
| 10.7 | 1.25 | 2.04 | 2.26 | -0.20 | 1.85 | 1.46 | 0.96 | 0.15 | 1.446 | 0.491 | 53.23 | 7.9 |
| 10.8 | 1.22 | 1.97 | 2.32 | -0.24 | 1.79 | 1.47 | 1.01 | 0.13 | 1.442 | 0.493 | 54.02 | 8.0 |
| 10.9 | 1.18 | 2.01 | 2.40 | -0.24 | 1.74 | 1.47 | 1.08 | 0.14 | 1.451 | 0.492 | 54.38 | 8.1 |
| 11.0 | 1.17 | 2.02 | 2.45 | -0.28 | 1.67 | 1.50 | 1.21 | 0.14 | 1.459 | 0.500 | 55.80 | 8.2 |
| 11.1 | 1.15 | 2.06 | 2.43 | -0.32 | 1.60 | 1.59 | 1.30 | 0.10 | 1.464 | 0.511 | 57.52 | 8.4 |
| 11.2 | 1.24 | 1.96 | 2.45 | -0.33 | 1.58 | 1.70 | 1.41 | 0.06 | 1.471 | 0.531 | 60.29 | 8.5 |
| 11.3 | 1.21 | 1.80 | 2.38 | -0.33 | 1.54 | 1.71 | 1.52 | 0.03 | 1.449 | 0.548 | 62.80 | 8.6 |
| 11.4 | 1.31 | 1.75 | 2.36 | -0.35 | 1.50 | 1.59 | 1.63 | -0.02 | 1.449 | 0.543 | 62.70 | 8.3 |
| 11.5 | 1.36 | 1.74 | 2.23 | -0.28 | 1.58 | 1.47 | 1.66 | -0.07 | 1.440 | 0.545 | 63.49 | 8.1 |
| 11.6 | 1.32 | 1.81 | 2.17 | -0.28 | 1.58 | 1.41 | 1.62 | -0.04 | 1.433 | 0.537 | 63.09 | 8.0 |
| 11.7 | 1.33 | 1.85 | 2.18 | -0.28 | 1.64 | 1.44 | 1.67 | -0.06 | 1.444 | 0.548 | 64.94 | 8.2 |
| 11.8 | 1.26 | 1.86 | 2.11 | -0.24 | 1.60 | 1.41 | 1.68 | -0.06 | 1.429 | 0.547 | 65.45 | 8.1 |
| 11.9 | 1.29 | 1.92 | 2.04 | -0.26 | 1.61 | 1.40 | 1.65 | -0.05 | 1.430 | 0.544 | 65.65 | 8.1 |
| 12.0 | 1.26 | 1.94 | 2.06 | -0.26 | 1.65 | 1.50 | 1.62 | -0.09 | 1.435 | 0.554 | 67.36 | 8.3 |
| 12.1 | 1.18 | 1.88 | 2.09 | -0.25 | 1.56 | 1.38 | 1.62 | -0.08 | 1.415 | 0.536 | 65.75 | 7.9 |
| 12.2 | 1.24 | 2.04 | 2.15 | -0.25 | 1.59 | 1.35 | 1.66 | -0.08 | 1.446 | 0.530 | 65.50 | 8.1 |
| 12.3 | 1.27 | 2.14 | 2.18 | -0.26 | 1.62 | 1.38 | 1.78 | -0.06 | 1.468 | 0.542 | 67.60 | 8.5 |
| 12.4 | 1.20 | 2.26 | 2.04 | -0.29 | 1.56 | 1.47 | 1.89 | -0.12 | 1.465 | 0.559 | 70.31 | 8.8 |
| 12.5 | 1.21 | 2.27 | 1.98 | -0.24 | 1.65 | 1.63 | 1.84 | -0.16 | 1.469 | 0.580 | 73.45 | 9.0 |
| 12.6 | 1.14 | 2.30 | 1.97 | -0.22 | 1.51 | 1.71 | 1.80 | -0.16 | 1.460 | 0.573 | 73.23 | 8.9 |
| 12.7 | 1.22 | 2.31 | 2.01 | -0.24 | 1.54 | 1.89 | 1.85 | -0.16 | 1.483 | 0.593 | 76.36 | 9.3 |
| 12.8 | 1.13 | 2.18 | 1.94 | -0.18 | 1.63 | 1.99 | 1.92 | -0.21 | 1.465 | 0.630 | 81.77 | 9.7 |
| 12.9 | 1.14 | 2.14 | 1.99 | -0.16 | 1.53 | 2.10 | 1.94 | -0.20 | 1.468 | 0.632 | 82.67 | 9.7 |
| 13.0 | 1.08 | 2.03 | 1.87 | -0.21 | 1.49 | 2.22 | 2.11 | -0.16 | 1.451 | 0.668 | 88.07 | 10.3 |
| 13.1 | 1.12 | 1.83 | 1.67 | -0.16 | 1.45 | 2.26 | 2.04 | -0.25 | 1.415 | 0.677 | 89.93 | 10.1 |
| 13.2 | 1.18 | 1.68 | 1.68 | -0.11 | 1.33 | 2.19 | 1.89 | -0.17 | 1.390 | 0.648 | 86.71 | 9.3 |
| 13.3 | 1.24 | 1.69 | 1.71 | -0.16 | 1.45 | 2.04 | 1.96 | -0.16 | 1.402 | 0.647 | 87.28 | 9.4 |
| 13.4 | 1.27 | 1.70 | 1.71 | -0.18 | 1.50 | 2.10 | 1.97 | -0.20 | 1.411 | 0.658 | 89.36 | 9.6 |
| 13.5 | 1.21 | 1.48 | 1.64 | -0.19 | 1.51 | 2.11 | 2.01 | -0.30 | 1.380 | 0.680 | 92.99 | 9.9 |
| 14.0 | 1.14 | 1.50 | 1.33 | 0.13 | 1.49 | 1.99 | 2.11 | -0.23 | 1.343 | 0.695 | 98.64 | 10.1 |
| 14.5 | 1.20 | 1.48 | 1.32 | 0.07 | 1.39 | 1.93 | 1.71 | -0.06 | 1.318 | 0.636 | 93.43 | 8.7 |
| 15.0 | 1.19 | 1.60 | 1.41 | -0.03 | 1.53 | 1.96 | 1.78 | -0.02 | 1.350 | 0.650 | 98.86 | 9.2 |
| 15.5 | 1.14 | 1.39 | 1.65 | -0.11 | 1.52 | 2.21 | 1.93 | -0.04 | 1.368 | 0.691 | 108.54 | 10.1 |
| 16.0 | 0.98 | 1.07 | 1.16 | -0.03 | 1.64 | 2.50 | 2.12 | -0.11 | 1.307 | 0.799 | 129.54 | 12.2 |
| 16.5 | 0.89 | 0.69 | 0.98 | -0.05 | 1.60 | 2.40 | 2.14 | -0.09 | 1.239 | 0.826 | 138.08 | 12.9 |
| 17.0 | 0.73 | 0.55 | 0.88 | -0.08 | 1.57 | 2.05 | 2.09 | -0.09 | 1.173 | 0.810 | 139.57 | 12.8 |
| 17.5 | 0.68 | 0.41 | 0.61 | -0.11 | 1.48 | 1.74 | 1.89 | -0.11 | 1.086 | 0.783 | 138.94 | 12.6 |
| 18.0 | 0.50 | 0.26 | 0.42 | -0.05 | 1.38 | 1.72 | 1.85 | -0.20 | 1.022 | 0.807 | 147.27 | 13.7 |
| 18.5 | 0.61 | 0.21 | 0.32 | -0.05 | 1.28 | 1.56 | 1.76 | -0.25 | 0.990 | 0.773 | 145.01 | 13.1 |
| 19.0 | 0.55 | 0.21 | 0.20 | 0.11 | 1.25 | 1.35 | 1.35 | -0.17 | 0.915 | 0.719 | 138.45 | 12.6 |
| 19.5 | 0.45 | 0.39 | 0.42 | 0.11 | 1.10 | 1.23 | 1.24 | -0.13 | 0.918 | 0.648 | 128.08 | 10.4 |
| 20.0 | 0.47 | 0.34 | 0.33 | 0.08 | 1.12 | 1.13 | 1.28 | -0.13 | 0.901 | 0.655 | 132.71 | 10.9 |
| 20.5 | 0.46 | 0.39 | 0.32 | 0.09 | 1.02 | 1.21 | 1.18 | -0.11 | 0.892 | 0.637 | 132.30 | 10.5 |
| 21.0 | 0.48 | 0.27 | 0.23 | 0.15 | 0.93 | 1.21 | 1.07 | -0.11 | 0.850 | 0.629 | 133.78 | 11.1 |
| 21.5 | 0.55 | 0.26 | 0.30 | 0.10 | 0.86 | 1.06 | 0.94 | -0.04 | 0.835 | 0.572 | 124.54 | 9.8 |
| 22.0 | 0.61 | 0.24 | 0.37 | 0.09 | 0.88 | 1.03 | 0.95 | -0.05 | 0.850 | 0.561 | 124.99 | 9.3 |
| 22.5 | 0.54 | 0.22 | 0.29 | 0.11 | 0.86 | 0.89 | 0.84 | -0.02 | 0.802 | 0.540 | 123.24 | 9.7 |
| 23.0 | 0.50 | 0.26 | 0.37 | 0.09 | 0.81 | 0.83 | 0.80 | -0.01 | 0.798 | 0.509 | 118.64 | 8.8 |
| 23.5 | 0.57 | 0.33 | 0.45 | 0.11 | 0.83 | 0.77 | 0.79 | -0.04 | 0.826 | 0.482 | 114.91 | 7.7 |
| 24.0 | 0.56 | 0.32 | 0.44 | 0.11 | 0.80 | 0.70 | 0.77 | 0.01 | 0.812 | 0.466 | 113.34 | 7.5 |
| 24.5 | 0.54 | 0.35 | 0.38 | 0.11 | 0.83 | 0.77 | 0.78 | 0.02 | 0.814 | 0.487 | 120.93 | 8.0 |
| 25.0 | 0.51 | 0.35 | 0.40 | 0.08 | 0.78 | 0.67 | 0.76 | 0.05 | 0.797 | 0.463 | 117.31 | 7.6 |

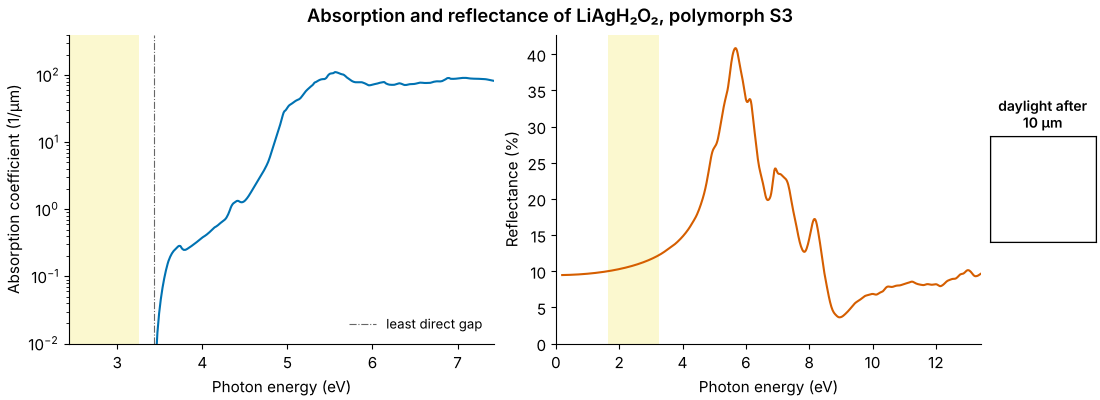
The absorption coefficient of the mean permittivity (left), and the reflectance face on as a mean over polarisations, smoothed by 0.05 eV (middle), moved up by 1.04 eV to HSE06's gap. Yellow marks the visible range. The square is the colour of daylight after 10 µm of the crystal, with no loss to reflection.

Daylight that has passed 10 µm of the crystal has the CIELAB coordinates L* 100, a* 0, b* 0, which is colourless. With no shift it has L* 98, a* -18, b* 79, which is yellow. Daylight and the eye are the CIE's standards, D65 and the observer of 1931. Excitons, which are left out, absorb below the gap, and so could colour it.

These are the most prominent peaks of the mean ε₂ between bands below 13 eV, after smoothing by 0.1 eV. The shares are those of the transitions within 0.25 eV of each, by the shells on which they start and end.

| Energy (eV) | ε₂ | Largest shares |
| --- | --- | --- |
| 5.46 | 8.72 | Ag d → O p 21%, Ag d → Ag d 15% and Ag d → Ag p 14% |

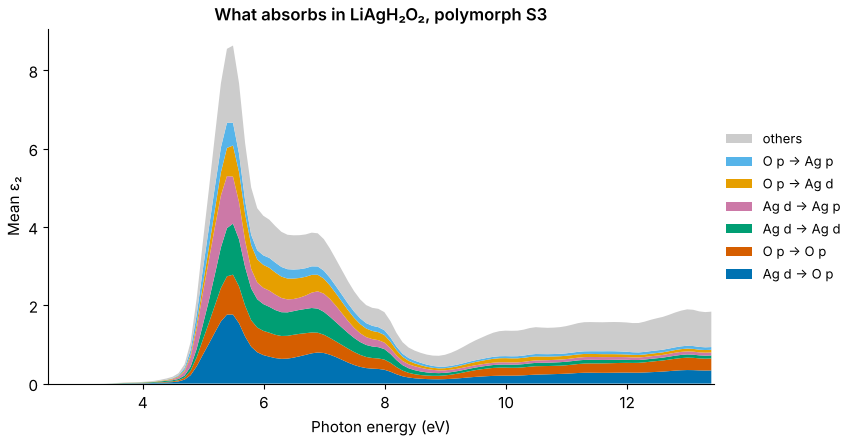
The mean ε₂, moved up by 1.04 eV to HSE06's gap, smoothed by 0.1 eV and split by the shells on which its transitions start and end. The shares are those at the coarser mesh's points, by the states' weights in the atoms' spheres.

#### Energy loss and films

A fast electron loses energy in proportion to −Im(1/ε), which peaks at a plasmon, where ε₁ passes through zero. A peak at which ε₁ stays far from zero comes from transitions between bands, and the main plasmon can lie above the range shown. Local fields, which are left out, move such peaks, and transitions above 30 eV count here only by their static part. The curve is highest near the end of its range, and isn't reliable there, since local fields can damp such a rise strongly and the calculated bands are running out.

A free-standing film of thickness d passes the share |(1 − r²) e^(iδ) / (1 − r² e^(2iδ))|² of the light, with r = (√ε − 1)/(√ε + 1) and δ = 2π √ε d/λ. The table gives it in %, for the mean permittivity.

| Wavelength (nm) | 50 nm | 200 nm | 1000 nm |
| --- | --- | --- | --- |
| 193 | 2.4 | 0.0 | 0.0 |
| 248 | 10.1 | 0.1 | 0.0 |
| 355 | 61.7 | 62.0 | 95.4 |
| 405 | 62.2 | 99.7 | 93.5 |
| 486 | 66.3 | 68.7 | 86.0 |
| 589 | 72.1 | 72.5 | 69.6 |
| 656 | 75.5 | 87.1 | 96.3 |
| 1064 | 88.0 | 77.6 | 69.2 |
| 1550 | 93.8 | 68.1 | 68.6 |
| 2500 | 97.5 | 76.4 | 68.3 |

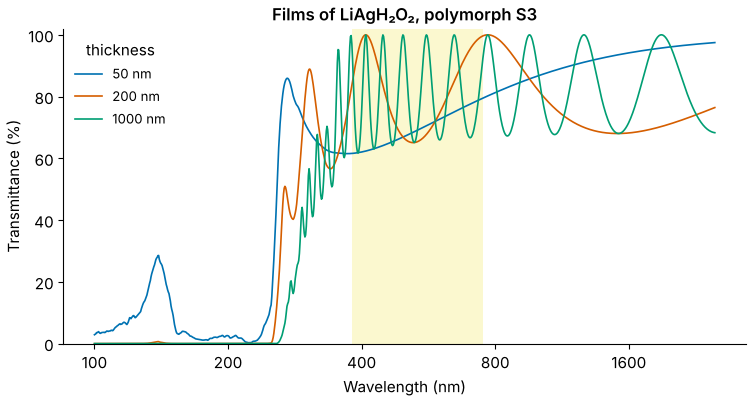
The transmittance of free-standing films of fine grains, with their interference fringes, moved up by 1.04 eV to HSE06's gap. Yellow marks the visible range.

#### Refractive index

Under the gap the principal indices are the roots of the tensor's eigenvalues, and the birefringence is the greatest less the least. The lattice's part, which lowers the index in the infrared, is left out.

| Wavelength (nm) | Least | Middle | Greatest | Mean | Birefringence |
| --- | --- | --- | --- | --- | --- |
| 405 | 1.946 | 2.081 | 2.112 | 2.046 | 0.166 |
| 486 | 1.905 | 2.014 | 2.043 | 1.987 | 0.138 |
| 589 | 1.879 | 1.974 | 2.002 | 1.952 | 0.122 |
| 656 | 1.869 | 1.959 | 1.986 | 1.938 | 0.117 |
| 1064 | 1.846 | 1.924 | 1.950 | 1.906 | 0.104 |
| 1550 | 1.838 | 1.913 | 1.939 | 1.897 | 0.100 |
| 2500 | 1.835 | 1.908 | 1.933 | 1.892 | 0.098 |
| 5000 | 1.833 | 1.905 | 1.930 | 1.889 | 0.098 |

The Abbe number is (n₅₈₉ − 1)/(n₄₈₆ − n₆₅₆) = 0.9518/0.04917 = 19. Infrared phonons and excitons, which are missing, would both lower it.

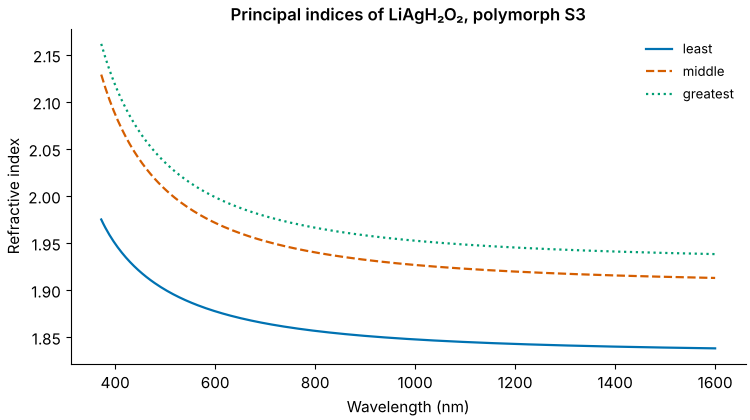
The three principal refractive indices where the crystal doesn't absorb by direct transitions, moved up by 1.04 eV to HSE06's gap. The lattice's part is left out.

Up to 2.57 eV the mean permittivity fits Sellmeier's form n² = 1.9507 + 1.6182 λ²/(λ² − 0.04535), with λ in µm, and misses by 5.8e-05 as a root mean square. From it come the group index, n − λ dn/dλ, and the dispersion of the group velocity, λ³/(2πc²) d²n/dλ². The lattice's part, which turns the dispersion negative in the infrared, is left out.

| Wavelength (nm) | Index | Group index | Dispersion (fs²/mm) |
| --- | --- | --- | --- |
| 486 | 1.988 | 2.228 | 789 |
| 589 | 1.953 | 2.096 | 528 |
| 656 | 1.939 | 2.049 | 436 |
| 1064 | 1.907 | 1.944 | 219 |
| 1550 | 1.897 | 1.914 | 141 |
| 2500 | 1.892 | 1.899 | 84 |

#### Excitons

The gap is indirect, so this is the exciton between the two band edges, and not the one that light makes directly. The band structure's run gave the edges' curvatures along x, y and z, as inverse masses in units of the free electron's: 0.824, 1.974, 0.441 for holes and 3.013, 0.819, 0.892 for electrons. Their means are 1.080 and 1.575, so the reduced mass is μ = 1/(1.080 + 1.575) = 0.377. With the electronic permittivity ε = 3.57, the hydrogen model binds an exciton by 13.606 eV × μ/ε² = 402 meV, at a radius of 0.529 Å × ε/μ = 5.0 Å. That radius is under 8 Å, the least at which the model is trusted here, so the number only says that the exciton is tightly bound.

#### As a solar absorber

A film of thickness d with a mirror behind it absorbs the share 1 − exp(−2αd) of each energy in the standard spectrum AM1.5G (ASTM G173, 1000 W/m²), which gives its short-circuit current J. Its dark current is taken as the emission of a perfect absorber with its gap of 3.1152 eV, without spin–orbit coupling, at 300 K: J₀ = 2πq (kT)³ (x² + 2x + 2) exp(−x)/(h³c²) = 1.88e-46 mA/cm², with q the electron's charge and x the gap over kT. So a weak edge lowers the current, and isn't allowed to raise the open-circuit voltage, V = kT ln(J/J₀ + 1)/q. The efficiency is the greatest power on the diode's curve, J × V × the fill factor, over the sunlight's. All the sunlight above the gap would give 1.3 mA/cm² and 3.3%, which is Shockley and Queisser's limit. Defects, reflection and transport are left out.

| Thickness (nm) | J (mA/cm²) | Share of the light above the gap (%) | V (V) | Fill factor | Efficiency (%) |
| --- | --- | --- | --- | --- | --- |
| 50 | 0.01 | 1 | 2.600 | 0.945 | 0.0 |
| 100 | 0.02 | 1 | 2.618 | 0.945 | 0.0 |
| 200 | 0.03 | 3 | 2.635 | 0.945 | 0.1 |
| 500 | 0.08 | 6 | 2.657 | 0.946 | 0.2 |
| 1000 | 0.14 | 11 | 2.672 | 0.946 | 0.4 |
| 2000 | 0.24 | 18 | 2.685 | 0.946 | 0.6 |
| 5000 | 0.36 | 28 | 2.696 | 0.946 | 0.9 |

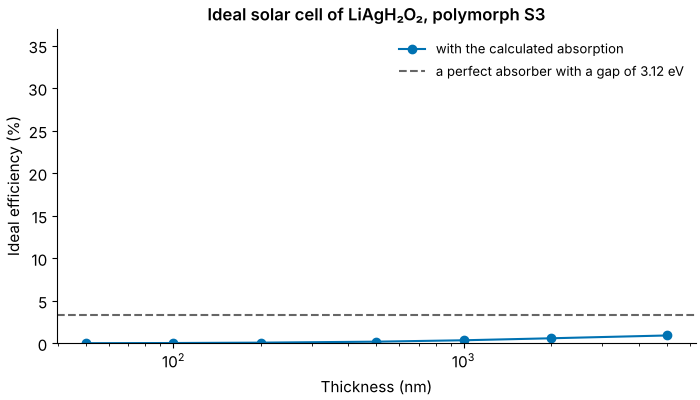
An ideal solar cell's efficiency against the film's thickness, with two passes of the light and a perfect absorber's dark current.

#### Error bars

Each value was found again from the coarser mesh's spectrum, and with the gap raised by its own error bar. Its error bar is the root of the sum of the two changes' squares. That covers the sampling of the Brillouin zone alone. The last column has each value with r²SCAN+rVV10's own gap, and so shows how much it hangs on the functional. Neither covers excitons, local fields or the lattice's motion.

|  | Finer mesh | Coarser mesh | Gap raised by its error bar | ± | With no shift |
| --- | --- | --- | --- | --- | --- |
| Mean electronic permittivity after the shift | 3.569 | 3.564 | 3.566 | 0.005 | 3.964 |
| Least principal permittivity | 3.357 | 3.352 | 3.354 | 0.005 | 3.681 |
| Greatest principal permittivity | 3.723 | 3.717 | 3.720 | 0.007 | 4.163 |
| Mean index at 589 nm | 1.9518 | 1.9501 | 1.9507 | 0.0020 | 2.1057 |
| Birefringence at 589 nm without local fields | 0.1223 | 0.1218 | 0.1220 | 0.0006 | 0.1778 |
| Abbe number | 19.4 | 19.5 | 19.4 | 0.1 | – |
| Energy at which absorption first reaches 1 per µm (eV) | 4.327 | 4.326 | 4.335 | 0.008 | 3.359 |
| Absorption 0.5 eV above the least direct gap (1/µm) | 0.32 | 0.35 | 0.32 | 0.03 | 0.23 |
| Absorption 1 eV above the least direct gap (1/µm) | 1.32 | 1.37 | 1.32 | 0.05 | 0.99 |
| Ideal solar efficiency of a 500 nm film (%) | 0.20 | 0.16 | 0.20 | 0.04 | 2.73 |
| Ideal solar efficiency of a 2 µm film (%) | 0.60 | 0.47 | 0.58 | 0.13 | 6.27 |
| Solar limit of a perfect absorber with the same gap (%) | 3.33 | 3.33 | 3.27 | 0.07 | 21.21 |
| Reflectance at 589 nm (%) | 10.40 | 10.37 | 10.38 | 0.03 | 12.67 |

The error bar of HSE06's gaps is the 0.0091 eV between its two meshes, and covers the mesh alone.

#### Limits

The least gap is 0.32 eV under the least direct one, and absorption between the two, which needs a phonon, is left out.

The shift rests on HSE06. Another hybrid can give another gap, which the error bars don't cover.

The exciton's radius is too small for the hydrogen model, so its binding is only a rough size.

Tetrahedra give too little absorption just above a light band's edge, and that converges slowly with the mesh. So the onset may be too high, and any thin film's efficiency too low, by more than their error bars.

Local fields differ between the axes, so they can change the birefringence by far more than its error bar here. A self-consistent response to a field includes them, and this spectrum doesn't.

```

mean index at 589 nm: 1.990, not 1.952 (2% more)
local fields are still left out, and the other values, tables and pictures keep the first bands
wall time: 299 s on 16 CPU cores (AMD EPYC)
```

Further known sources of error: the limited number of empty bands.

## Carrier masses of LiAgH2O2 (S3)

The bands are VASP's, in r²SCAN, with a Hubbard U where the polymorph has one.

The values are those of state S3, which stands for the polymorph.

### The bands

The cell, in Å, is the one relaxed in r²SCAN+rVV10, with 24 atoms. Tensors below are in its Cartesian frame, directions in square brackets are the nearest short multiples of its vectors, within 8°, and k-points are fractions of its reciprocal vectors.

```
    1.4534     0.0000    -5.3474
    0.0000    -6.0392     0.0000
   -7.0748     0.0000    -0.0359
```

The density was found in r²SCAN with spin–orbit coupling, in VASP, with plane waves to 500 eV on a 5×4×4 mesh. rVV10, which serves the forces, is left out.

VASP printed these iterations, with the energy, its change and the residuals:

```
       N       E                     dE             d eps       ncg     rms          rms(c)
DAV:   1    -0.198273674270E+03   -0.19827E+03   -0.28597E+00 15804   0.135E+01    0.242E+00
DAV:   2    -0.198256039831E+03    0.17634E-01   -0.17544E-01 19683   0.323E+00    0.192E+00
DAV:   3    -0.198236839142E+03    0.19201E-01   -0.11572E-01 18468   0.247E+00    0.832E-01
DAV:   4    -0.198234384290E+03    0.24549E-02   -0.75570E-03 17847   0.803E-01    0.652E-01
DAV:   5    -0.198232404899E+03    0.19794E-02   -0.72783E-03 17775   0.742E-01    0.124E-01
DAV:   6    -0.198232344657E+03    0.60242E-04   -0.10561E-03 18441   0.231E-01    0.943E-02
DAV:   7    -0.198232338497E+03    0.61600E-05   -0.28739E-05  9558   0.729E-02    0.715E-02
DAV:   8    -0.198232355985E+03   -0.17488E-04   -0.16622E-04 13194   0.106E-01    0.315E-02
DAV:   9    -0.198232369289E+03   -0.13304E-04   -0.41514E-05  7992   0.830E-02    0.114E-02
DAV:  10    -0.198232376841E+03   -0.75524E-05   -0.20639E-05  7866   0.463E-02    0.495E-03
DAV:  11    -0.198232378689E+03   -0.18481E-05   -0.11508E-05  7794   0.339E-02
   1 F= -.19823238E+03 E0= -.19823238E+03  d E =-.105203E-18  mag=    -0.0000    -0.0000     0.0000
```

Transport needs the bands' slopes within a few kT of each edge, which a uniform mesh smooths over where a valley is narrow. So the levels were found on an 8×8×6 mesh, and its spacing was then halved, up to three times, wherever a band bends sharply near an edge. That gave 636 distinct k-points, 130 of them on the uniform mesh. 4 valence and 2 conduction bands come within 1.2 eV of the edges, and BoltzTraP2 fitted each by a Fourier series that reaches 178 Å in real space. The density, the levels and the fit took 6361 s on 60 CPUs (AMD EPYC).

These are the levels in eV that VASP returned at the 160 k-points that come nearest to either edge, with the nearest first. V1 is the highest valence level and C1 the lowest conduction level, and each stands for a pair of spinors.

| k | V3 | V2 | V1 | C1 | C2 |
| --- | --- | --- | --- | --- | --- |
| (0, 0, 0) | 1.4500 | 1.4800 | 1.6322 | 4.0455 | 5.5773 |
| (0.5, 0, 0.5) | 0.5692 | 1.9421 | 1.9421 | 5.1589 | 5.1589 |
| (0.469, 0, 0.5) | 0.5856 | 1.9381 | 1.9416 | 5.1583 | 5.1624 |
| (0.438, 0.031, 0.5) | 0.6136 | 1.9090 | 1.9413 | 5.1610 | 5.1707 |
| (0.469, 0.031, 0.5) | 0.5863 | 1.9237 | 1.9401 | 5.1595 | 5.1638 |
| (0.438, 0.031, −0.458) | 0.6161 | 1.9015 | 1.9386 | 5.1028 | 5.1941 |
| (0.406, 0.031, 0.5) | 0.6566 | 1.8907 | 1.9381 | 5.1644 | 5.1815 |
| (0.469, 0.031, −0.458) | 0.5875 | 1.9167 | 1.9380 | 5.1069 | 5.1924 |
| (0.375, 0.062, 0.5) | 0.7268 | 1.8171 | 1.9379 | 5.1719 | 5.2026 |
| (0.469, 0, 0.458) | 0.5891 | 1.9353 | 1.9379 | 5.1225 | 5.1958 |
| (0.469, 0, −0.458) | 0.5868 | 1.9331 | 1.9374 | 5.1055 | 5.1911 |
| (0.438, 0, 0.5) | 0.6125 | 1.9297 | 1.9364 | 5.1600 | 5.1691 |
| (0.438, 0.031, 0.458) | 0.6119 | 1.9087 | 1.9362 | 5.1381 | 5.2016 |
| (0.406, 0.031, −0.458) | 0.6627 | 1.8828 | 1.9347 | 5.1011 | 5.1992 |
| (0.469, 0.031, 0.458) | 0.5896 | 1.9229 | 1.9343 | 5.1241 | 5.1967 |
| (0.406, 0.031, 0.458) | 0.6487 | 1.8909 | 1.9337 | 5.1563 | 5.2076 |
| (0.438, 0.062, 0.5) | 0.6167 | 1.8701 | 1.9336 | 5.1642 | 5.1754 |
| (0.438, 0, 0.458) | 0.6112 | 1.9275 | 1.9334 | 5.1364 | 5.2007 |
| (0.438, 0, −0.458) | 0.6149 | 1.9242 | 1.9315 | 5.1015 | 5.1927 |
| (0.375, 0.031, 0.5) | 0.7207 | 1.8697 | 1.9309 | 5.1693 | 5.1968 |
| (0, 0.062, 0) | 1.3028 | 1.5821 | 1.6325 | 4.0583 | 5.5992 |
| (0.469, 0.031, −0.417) | 0.5922 | 1.9022 | 1.9283 | 5.0433 | 5.2078 |
| (0.438, 0.031, −0.417) | 0.6188 | 1.8864 | 1.9282 | 5.0318 | 5.2067 |
| (0.5, 0, 0.417) | 0.5860 | 1.9256 | 1.9278 | 5.0564 | 5.2099 |
| (0.375, 0.031, 0.458) | 0.7068 | 1.8701 | 1.9272 | 5.1793 | 5.2142 |
| (0.312, 0.062, 0.5) | 0.9121 | 1.7594 | 1.9270 | 5.1842 | 5.2504 |
| (0.375, 0.062, −0.417) | 0.7424 | 1.7897 | 1.9270 | 5.0215 | 5.2187 |
| (0.375, 0.031, −0.458) | 0.7305 | 1.8616 | 1.9269 | 5.1016 | 5.2085 |
| (0.406, 0, 0.5) | 0.6551 | 1.9176 | 1.9269 | 5.1634 | 5.1797 |
| (0.25, 0.125, 0.5) | 1.1542 | 1.5235 | 1.9265 | 5.2063 | 5.3530 |
| (0.312, 0.125, 0.5) | 0.9407 | 1.5921 | 1.9258 | 5.1928 | 5.2774 |
| (0.469, 0, −0.417) | 0.5914 | 1.9205 | 1.9258 | 5.0418 | 5.2066 |
| (0.438, 0.062, −0.417) | 0.6223 | 1.8433 | 1.9253 | 5.0362 | 5.2106 |
| (0.406, 0, 0.458) | 0.6474 | 1.9158 | 1.9245 | 5.1545 | 5.2068 |
| (0.062, 0, 0) | 1.4486 | 1.4854 | 1.5909 | 4.0633 | 5.5474 |
| (0.406, 0.031, −0.417) | 0.6664 | 1.8674 | 1.9237 | 5.0232 | 5.2083 |
| (0.438, 0, 0.417) | 0.6110 | 1.9174 | 1.9226 | 5.0969 | 5.2198 |
| (0.406, 0.031, 0.417) | 0.6398 | 1.8831 | 1.9218 | 5.1256 | 5.2260 |
| (0.312, 0.125, −0.417) | 0.9665 | 1.5617 | 1.9214 | 5.0322 | 5.2711 |
| (0.406, 0, −0.458) | 0.6611 | 1.9117 | 1.9214 | 5.0999 | 5.1976 |
| (0.344, 0.031, 0.5) | 0.8052 | 1.8468 | 1.9204 | 5.1752 | 5.2173 |
| (0.25, 0.125, −0.417) | 1.1868 | 1.4963 | 1.9193 | 5.0365 | 5.3279 |
| (0.438, 0, −0.417) | 0.6177 | 1.9112 | 1.9192 | 5.0304 | 5.2054 |
| (0.188, 0.125, 0.5) | 1.3509 | 1.4734 | 1.9186 | 5.2208 | 5.4472 |
| (0.375, 0.062, 0.417) | 0.6945 | 1.8136 | 1.9186 | 5.1633 | 5.2328 |
| (0.344, 0.031, 0.458) | 0.7869 | 1.8474 | 1.9173 | 5.2075 | 5.2209 |
| (0.344, 0.031, −0.458) | 0.8183 | 1.8385 | 1.9160 | 5.1039 | 5.2226 |
| (0.375, 0.031, 0.417) | 0.6893 | 1.8626 | 1.9158 | 5.1570 | 5.2311 |
| (0.375, 0.031, −0.417) | 0.7361 | 1.8458 | 1.9154 | 5.0173 | 5.2135 |
| (0.406, 0, 0.417) | 0.6389 | 1.9062 | 1.9145 | 5.1236 | 5.2253 |
| (0.312, 0.062, −0.417) | 0.9377 | 1.7325 | 1.9140 | 5.0170 | 5.2443 |
| (0.375, 0, 0.5) | 0.7186 | 1.9025 | 1.9136 | 5.1684 | 5.1949 |
| (0.125, 0.188, 0.5) | 1.1910 | 1.5444 | 1.9125 | 5.2420 | 5.4989 |
| (0.062, 0.062, 0) | 1.3083 | 1.5635 | 1.6089 | 4.0759 | 5.5676 |
| (0.188, 0.188, 0.5) | 1.2304 | 1.3949 | 1.9118 | 5.2301 | 5.4552 |
| (0.375, 0, 0.458) | 0.7049 | 1.9010 | 1.9118 | 5.1773 | 5.2135 |
| (0.469, 0.031, −0.375) | 0.5972 | 1.8809 | 1.9115 | 4.9735 | 5.2085 |
| (0.438, 0.062, 0.417) | 0.6127 | 1.8659 | 1.9114 | 5.1044 | 5.2229 |
| (0.5, 0.062, 0.5) | 0.5730 | 1.9102 | 1.9111 | 5.1640 | 5.1642 |
| (0.438, 0.031, −0.375) | 0.6207 | 1.8646 | 1.9108 | 4.9536 | 5.2073 |
| (0.375, 0.125, 0.5) | 0.7509 | 1.6703 | 1.9103 | 5.1821 | 5.2250 |
| (0.062, 0.188, 0.5) | 1.1672 | 1.6423 | 1.9102 | 5.2508 | 5.5213 |
| (0.312, 0.062, 0.417) | 0.8639 | 1.7554 | 1.9102 | 5.2380 | 5.2438 |
| (0, 0.188, 0.5) | 1.1593 | 1.6763 | 1.9089 | 5.2540 | 5.5281 |
| (0.188, 0.125, −0.417) | 1.3791 | 1.4559 | 1.9089 | 5.0499 | 5.4115 |
| (0.375, 0.125, −0.417) | 0.7674 | 1.6379 | 1.9089 | 5.0377 | 5.2392 |
| (0.188, 0.188, −0.417) | 1.2082 | 1.4279 | 1.9088 | 5.0715 | 5.4429 |
| (0.406, 0, −0.417) | 0.6648 | 1.8982 | 1.9083 | 5.0218 | 5.2069 |
| (0.125, 0.125, 0.5) | 1.4169 | 1.5319 | 1.9077 | 5.2343 | 5.5409 |
| (0.312, 0.031, 0.5) | 0.9048 | 1.8231 | 1.9076 | 5.1820 | 5.2435 |
| (0.375, 0, −0.458) | 0.7284 | 1.8962 | 1.9075 | 5.1004 | 5.2067 |
| (0.469, 0, −0.375) | 0.5967 | 1.9008 | 1.9074 | 4.9717 | 5.2074 |
| (0.25, 0.062, 0.5) | 1.1298 | 1.7048 | 1.9071 | 5.1992 | 5.3222 |
| (0.344, 0.031, 0.417) | 0.7636 | 1.8401 | 1.9065 | 5.1936 | 5.2353 |
| (0.125, 0.188, −0.417) | 1.1710 | 1.5727 | 1.9059 | 5.0927 | 5.4945 |
| (0.406, 0.031, −0.375) | 0.6674 | 1.8452 | 1.9058 | 4.9371 | 5.2081 |
| (0.25, 0.125, 0.417) | 1.0994 | 1.5207 | 1.9053 | 5.2426 | 5.3673 |
| (0.5, 0.062, 0.417) | 0.5872 | 1.8858 | 1.9049 | 5.0630 | 5.2138 |
| (0.312, 0.031, 0.458) | 0.8834 | 1.8236 | 1.9048 | 5.2272 | 5.2414 |
| (0.344, 0.031, −0.417) | 0.8260 | 1.8227 | 1.9039 | 5.0140 | 5.2229 |
| (0.25, 0.188, −0.417) | 1.2126 | 1.2892 | 1.9035 | 5.0591 | 5.3722 |
| (0.406, 0.031, 0.375) | 0.6308 | 1.8682 | 1.9029 | 5.0912 | 5.2182 |
| (0.25, 0.188, 0.5) | 1.1878 | 1.3085 | 1.9028 | 5.2174 | 5.3880 |
| (0.312, 0.031, −0.458) | 0.9205 | 1.8147 | 1.9027 | 5.1079 | 5.2422 |
| (0.375, 0, 0.417) | 0.6876 | 1.8919 | 1.9022 | 5.1549 | 5.2305 |
| (0.312, 0.125, 0.417) | 0.8921 | 1.5919 | 1.9014 | 5.2435 | 5.2698 |
| (0.062, 0.188, −0.417) | 1.1501 | 1.6571 | 1.9003 | 5.1214 | 5.5169 |
| (0.188, 0.125, 0.417) | 1.2987 | 1.4663 | 1.9000 | 5.2315 | 5.4710 |
| (0.438, 0, −0.375) | 0.6197 | 1.8909 | 1.9000 | 4.9519 | 5.2060 |
| (0.062, 0.125, 0.5) | 1.3982 | 1.6344 | 1.8986 | 5.2442 | 5.6034 |
| (0.375, 0.031, 0.375) | 0.6692 | 1.8479 | 1.8975 | 5.1315 | 5.2187 |
| (0.344, 0, 0.5) | 0.8029 | 1.8852 | 1.8974 | 5.1745 | 5.2152 |
| (0.375, 0.031, −0.375) | 0.7375 | 1.8234 | 1.8970 | 4.9237 | 5.2115 |
| (0.406, 0, 0.375) | 0.6304 | 1.8901 | 1.8969 | 5.0891 | 5.2177 |
| (0, 0.188, 0.417) | 1.1453 | 1.6715 | 1.8962 | 5.1550 | 5.5203 |
| (0.344, 0, 0.458) | 0.7847 | 1.8840 | 1.8962 | 5.2054 | 5.2203 |
| (0.125, 0.125, −0.417) | 1.3982 | 1.5592 | 1.8960 | 5.0724 | 5.5106 |
| (0, 0.25, 0.5) | 0.9184 | 1.6843 | 1.8957 | 5.2618 | 5.4458 |
| (0, 0.125, 0.5) | 1.3911 | 1.6711 | 1.8949 | 5.2479 | 5.6231 |
| (0.062, 0.188, 0.417) | 1.1560 | 1.6170 | 1.8946 | 5.1889 | 5.5098 |
| (0.312, 0.031, 0.417) | 0.8567 | 1.8164 | 1.8944 | 5.2348 | 5.2387 |
| (0.375, 0, −0.417) | 0.7340 | 1.8825 | 1.8938 | 5.0160 | 5.2118 |
| (0.125, 0.188, 0.417) | 1.1823 | 1.5025 | 1.8933 | 5.2178 | 5.4866 |
| (0.281, 0.031, 0.5) | 1.0129 | 1.7993 | 1.8932 | 5.1895 | 5.2756 |
| (0.25, 0.062, −0.417) | 1.1628 | 1.6792 | 1.8923 | 5.0219 | 5.2942 |
| (0.25, 0.062, 0.417) | 1.0745 | 1.6993 | 1.8919 | 5.2386 | 5.3415 |
| (0, 0.125, 0) | 1.1009 | 1.6319 | 1.6576 | 4.0959 | 5.5843 |
| (0.125, 0.125, 0.417) | 1.4027 | 1.4934 | 1.8915 | 5.2094 | 5.5568 |
| (0.344, 0, −0.458) | 0.8159 | 1.8787 | 1.8908 | 5.1029 | 5.2205 |
| (0.281, 0.031, 0.458) | 0.9891 | 1.7997 | 1.8907 | 5.2333 | 5.2807 |
| (0.312, 0.031, −0.417) | 0.9303 | 1.7988 | 1.8903 | 5.0131 | 5.2375 |
| (0.312, 0.125, −0.333) | 0.9680 | 1.5055 | 1.8894 | 4.8219 | 5.2531 |
| (0.125, 0.25, 0.5) | 0.9496 | 1.5662 | 1.8892 | 5.2518 | 5.4328 |
| (0.344, 0.031, 0.375) | 0.7360 | 1.8253 | 1.8886 | 5.1765 | 5.2172 |
| (0.188, 0.188, 0.417) | 1.2220 | 1.3458 | 1.8885 | 5.2381 | 5.4482 |
| (0.406, 0, −0.375) | 0.6658 | 1.8776 | 1.8885 | 4.9354 | 5.2066 |
| (0.438, 0.062, −0.333) | 0.6239 | 1.7906 | 1.8884 | 4.8796 | 5.1998 |
| (0.469, 0.031, −0.333) | 0.6008 | 1.8538 | 1.8883 | 4.9025 | 5.1948 |
| (0.375, 0.062, −0.333) | 0.7409 | 1.7361 | 1.8882 | 4.8328 | 5.2076 |
| (0.281, 0.031, −0.458) | 1.0308 | 1.7910 | 1.8879 | 5.1135 | 5.2678 |
| (0.438, 0.031, −0.333) | 0.6210 | 1.8371 | 1.8871 | 4.8738 | 5.1962 |
| (0.344, 0, 0.417) | 0.7614 | 1.8751 | 1.8870 | 5.1914 | 5.2347 |
| (0.5, 0, 0.333) | 0.5981 | 1.8810 | 1.8858 | 4.9328 | 5.1926 |
| (0.062, 0.125, −0.417) | 1.3804 | 1.6500 | 1.8854 | 5.1033 | 5.5909 |
| (0.25, 0.125, −0.333) | 1.1931 | 1.4432 | 1.8853 | 4.8037 | 5.3013 |
| (0.344, 0.031, −0.375) | 0.8284 | 1.8002 | 1.8852 | 4.9134 | 5.2185 |
| (0.375, 0, 0.375) | 0.6678 | 1.8760 | 1.8852 | 5.1293 | 5.2182 |
| (0.188, 0.062, 0.5) | 1.3382 | 1.6589 | 1.8842 | 5.2148 | 5.4166 |
| (0.062, 0.125, 0.417) | 1.3856 | 1.6086 | 1.8839 | 5.1773 | 5.6071 |
| (0.312, 0.188, −0.417) | 1.0115 | 1.3531 | 1.8838 | 5.0560 | 5.3112 |
| (0.062, 0, −0.083) | 1.4741 | 1.5054 | 1.6110 | 4.1050 | 5.5167 |
| (0.375, 0.125, 0.417) | 0.7162 | 1.6722 | 1.8827 | 5.1877 | 5.2396 |
| (0.469, 0, −0.333) | 0.6005 | 1.8749 | 1.8826 | 4.9005 | 5.1937 |
| (0.406, 0.031, −0.333) | 0.6656 | 1.8173 | 1.8816 | 4.8487 | 5.1986 |
| (0, 0.125, 0.417) | 1.3761 | 1.6667 | 1.8811 | 5.1400 | 5.6208 |
| (0.281, 0.031, 0.417) | 0.9601 | 1.7924 | 1.8806 | 5.2389 | 5.2823 |
| (0.188, 0.188, −0.333) | 1.1581 | 1.4390 | 1.8804 | 4.8349 | 5.4203 |
| (0.438, 0, 0.333) | 0.6105 | 1.8776 | 1.8804 | 5.0092 | 5.1888 |
| (0.312, 0.188, 0.5) | 0.9855 | 1.3841 | 1.8797 | 5.2061 | 5.3168 |
| (0.312, 0, 0.5) | 0.9023 | 1.8666 | 1.8790 | 5.1813 | 5.2411 |
| (0.375, 0.125, −0.333) | 0.7653 | 1.5799 | 1.8787 | 4.8547 | 5.2268 |
| (0.312, 0, 0.458) | 0.8810 | 1.8656 | 1.8782 | 5.2268 | 5.2390 |
| (0.25, 0.031, 0.5) | 1.1234 | 1.7764 | 1.8780 | 5.1973 | 5.3139 |
| (0.406, 0.031, 0.333) | 0.6225 | 1.8464 | 1.8780 | 5.0557 | 5.1853 |
| (0.25, 0.188, −0.333) | 1.1920 | 1.2634 | 1.8776 | 4.8379 | 5.3487 |
| (0.438, 0.125, −0.417) | 0.6361 | 1.7164 | 1.8768 | 5.0538 | 5.2262 |
| (0.312, 0.031, 0.375) | 0.8254 | 1.8015 | 1.8768 | 5.2128 | 5.2265 |
| (0.344, 0, −0.417) | 0.8236 | 1.8648 | 1.8766 | 5.0127 | 5.2210 |
| (0.438, 0.125, 0.5) | 0.6293 | 1.7498 | 1.8757 | 5.1766 | 5.1938 |
| (0.25, 0.031, 0.458) | 1.0981 | 1.7765 | 1.8756 | 5.2383 | 5.3254 |
| (0.25, 0.188, 0.417) | 1.1355 | 1.3046 | 1.8753 | 5.2489 | 5.3872 |
| (0.281, 0.031, −0.417) | 1.0425 | 1.7753 | 1.8753 | 5.0145 | 5.2580 |
| (0, 0, 0.083) | 1.4714 | 1.5026 | 1.6337 | 4.1125 | 5.5808 |
| (0.062, 0.125, 0) | 1.1080 | 1.5811 | 1.6655 | 4.1129 | 5.5661 |
| (0.438, 0, −0.333) | 0.6202 | 1.8648 | 1.8748 | 4.8719 | 5.1950 |
| (0.375, 0, −0.375) | 0.7354 | 1.8617 | 1.8735 | 4.9220 | 5.2098 |
| (0.312, 0.062, −0.333) | 0.9393 | 1.6790 | 1.8733 | 4.8001 | 5.2269 |
| (0.125, 0, 0) | 1.3913 | 1.5013 | 1.5278 | 4.1147 | 5.4697 |
| (0.188, 0.125, −0.333) | 1.3633 | 1.4320 | 1.8730 | 4.8006 | 5.3780 |
| (0.375, 0.031, 0.333) | 0.6483 | 1.8262 | 1.8729 | 5.1044 | 5.1787 |

BoltzTraP2 returned 1.9422 eV for the valence band's top and 4.0455 eV for the conduction band's bottom. Their difference is a gap of 2.103 eV, against 2.075 eV in the run that relaxed the cell, which had rVV10 and other settings, and no spin–orbit coupling. A semilocal gap is too narrow, and a hybrid functional widens it by mixing in exact exchange. In separate runs in our DFT code, the dielectric-dependent hybrid of r²SCAN made this state's gap 2.015 eV wider than r²SCAN did, so for transport the two sides were moved that much further apart. That matters only for carriers that heat excites across it, and leaves the masses as they are.

A series can swing between its points, so 40 further k-points beside the edges were calculated and kept out of the fit:

| k | V1 calculated | V1 fitted | C1 calculated | C1 fitted |
| --- | --- | --- | --- | --- |
| (−0.009, −0.005, 0.005) | 1.6316 | 1.6315 | 4.0460 | 4.0460 |
| (−0.007, 0.014, −0.026) | 1.6313 | 1.6317 | 4.0540 | 4.0539 |
| (0.024, −0.035, −0.016) | 1.6277 | 1.6293 | 4.0529 | 4.0529 |
| (0.044, 0.028, −0.068) | 1.6237 | 1.6245 | 4.0875 | 4.0875 |
| (−0.009, 0.12, 0.005) | 1.6533 | 1.6539 | 4.0921 | 4.0921 |
| (−0.007, 0.139, −0.026) | 1.6713 | 1.6710 | 4.1150 | 4.1151 |
| (0.024, 0.09, −0.016) | 1.6329 | 1.6349 | 4.0750 | 4.0749 |
| (0.044, 0.153, −0.068) | 1.6940 | 1.6957 | 4.1583 | 4.1582 |
| (−0.009, 0.245, 0.005) | 1.7103 | 1.7103 | 4.2260 | 4.2259 |
| (−0.007, 0.264, −0.026) | 1.7123 | 1.7124 | 4.2595 | 4.2602 |
| (0.024, 0.215, −0.016) | 1.7065 | 1.7064 | 4.1900 | 4.1895 |
| (0.044, 0.278, −0.068) | 1.7221 | 1.7220 | 4.3079 | 4.3089 |
| (0.116, −0.005, 0.005) | 1.5334 | 1.5331 | 4.1085 | 4.1085 |
| (0.119, 0.014, −0.026) | 1.5446 | 1.5422 | 4.1003 | 4.1003 |
| (0.149, −0.035, −0.016) | 1.5805 | 1.5694 | 4.1373 | 4.1373 |
| (0.169, 0.028, −0.068) | 1.5865 | 1.5720 | 4.1610 | 4.1609 |
| (0.116, 0.12, 0.005) | 1.6693 | 1.6693 | 4.1522 | 4.1523 |
| (0.119, 0.139, −0.026) | 1.6855 | 1.6853 | 4.1589 | 4.1588 |
| (0.149, 0.09, −0.016) | 1.6505 | 1.6541 | 4.1579 | 4.1579 |
| (0.169, 0.153, −0.068) | 1.7113 | 1.7101 | 4.2274 | 4.2270 |
| (0.116, 0.12, −0.495) | 1.9041 | 1.9035 | 5.2308 | 5.2308 |
| (0.119, 0.139, 0.474) | 1.9087 | 1.9111 | 5.2502 | 5.2500 |
| (0.149, 0.09, 0.484) | 1.8935 | 1.8888 | 5.2402 | 5.2402 |
| (0.169, 0.153, 0.432) | 1.9043 | 1.9073 | 5.2428 | 5.2429 |
| (0.241, 0.12, −0.495) | 1.9261 | 1.9252 | 5.2008 | 5.2007 |
| (0.244, 0.139, 0.474) | 1.9203 | 1.9221 | 5.2374 | 5.2373 |
| (0.274, 0.09, 0.484) | 1.9255 | 1.9224 | 5.2165 | 5.2178 |
| (0.294, 0.153, 0.432) | 1.8945 | 1.8960 | 5.2493 | 5.2503 |
| (0.366, −0.005, −0.495) | 1.9109 | 1.9098 | 5.1631 | 5.1646 |
| (0.369, 0.014, 0.474) | 1.9178 | 1.9152 | 5.1896 | 5.1842 |
| (0.399, −0.035, 0.484) | 1.9369 | 1.9375 | 5.1768 | 5.1711 |
| (0.419, 0.028, 0.432) | 1.9282 | 1.9282 | 5.1267 | 5.1261 |
| (0.366, 0.12, −0.495) | 1.9183 | 1.9172 | 5.1758 | 5.1773 |
| (0.369, 0.139, 0.474) | 1.8943 | 1.8948 | 5.2148 | 5.2039 |
| (0.399, 0.09, 0.484) | 1.9256 | 1.9246 | 5.1888 | 5.1786 |
| (0.419, 0.153, 0.432) | 1.8245 | 1.8257 | 5.1694 | 5.1695 |
| (0.491, −0.005, −0.495) | 1.9424 | 1.9420 | 5.1536 | 5.1576 |
| (0.494, 0.014, 0.474) | 1.9391 | 1.9401 | 5.1326 | 5.1413 |
| (−0.476, −0.035, 0.484) | 1.9380 | 1.9379 | 5.1415 | 5.1480 |
| (−0.456, 0.028, 0.432) | 1.9333 | 1.9331 | 5.0632 | 5.0609 |

Over all the bands, weighted by how near each level is to its edge, the root mean square miss is 1.7 meV. The series doesn't overshoot the calculated edges.

### Valleys and band edges

A valley is a minimum of a band's distance from the gap. Minima with a barrier of under 15 meV between them count as one valley, which is placed at a point of symmetry if it holds one, and its depth is that of its lowest point. These lie within 0.3 eV of their edge. Copies are those that symmetry makes, less any that are joined in that way, and more copies or bands hold more carriers at the same energy.

| Carriers | k | Depth (eV) | Copies | Bands |
| --- | --- | --- | --- | --- |
| holes | (0.5, 0, 0.5) | 0.000 | 1 | 2 |
| holes | (0, 0.5, 0.5) | 0.181 | 1 | 1 |
| holes | (0, 0, 0.5) | 0.276 | 1 | 1 |
| electrons | (0, 0, 0) | 0.000 | 1 | 1 |

The highest valence band is 1.17 eV wide among the calculated points, and the lowest conduction band 1.32 eV.

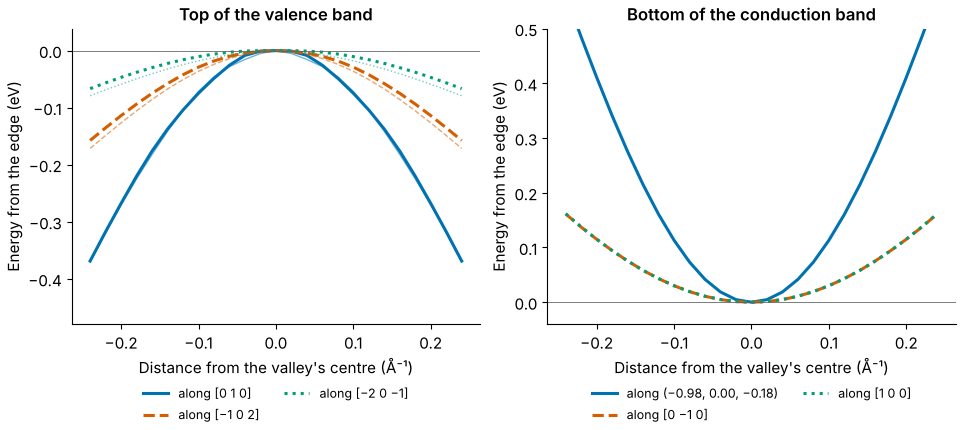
The interpolated bands of LiAgH2O2 (S3) near each edge, in r²SCAN with spin–orbit coupling, along the three principal axes of that side's conductivity. Thick lines are the band at the edge, and thin ones any of the next three that come into view. The two panels have their own scales.

The band at the holes' edge, in eV from that edge, through k = (0.5, 0, 0.5):

| Distance (Å⁻¹) | Along [0 1 0] | Along [−1 0 2] | Along [−2 0 −1] |
| --- | --- | --- | --- |
| −0.24 | −0.3687 | −0.1575 | −0.0668 |
| −0.22 | −0.3173 | −0.1354 | −0.0566 |
| −0.20 | −0.2678 | −0.1140 | −0.0470 |
| −0.18 | −0.2201 | −0.0938 | −0.0381 |
| −0.16 | −0.1761 | −0.0750 | −0.0300 |
| −0.14 | −0.1376 | −0.0578 | −0.0226 |
| −0.12 | −0.1042 | −0.0424 | −0.0161 |
| −0.10 | −0.0748 | −0.0291 | −0.0106 |
| −0.08 | −0.0487 | −0.0183 | −0.0062 |
| −0.06 | −0.0257 | −0.0101 | −0.0029 |
| −0.04 | −0.0085 | −0.0044 | −0.0009 |
| −0.02 | −0.0011 | −0.0012 | −0.0002 |
| 0.00 | −0.0001 | −0.0001 | −0.0001 |
| 0.02 | −0.0011 | −0.0012 | −0.0002 |
| 0.04 | −0.0085 | −0.0044 | −0.0009 |
| 0.06 | −0.0257 | −0.0101 | −0.0029 |
| 0.08 | −0.0487 | −0.0183 | −0.0062 |
| 0.10 | −0.0748 | −0.0291 | −0.0106 |
| 0.12 | −0.1042 | −0.0424 | −0.0161 |
| 0.14 | −0.1376 | −0.0578 | −0.0226 |
| 0.16 | −0.1761 | −0.0750 | −0.0300 |
| 0.18 | −0.2201 | −0.0938 | −0.0381 |
| 0.20 | −0.2678 | −0.1140 | −0.0470 |
| 0.22 | −0.3173 | −0.1354 | −0.0566 |
| 0.24 | −0.3687 | −0.1575 | −0.0668 |

Its rise is its mean move away from the gap at ±0.04 Å⁻¹, and a parabola has m/mₑ = 3.81 eV Å² × k² over that rise. These masses are the fitted series' at this one point, and the next section's average over all the warm carriers. A rise that is smaller than the fit's miss of 1.7 meV gives only a rough one.

| Along | Rise (meV) | Mass (mₑ) |
| --- | --- | --- |
| [0 1 0] | 8.40 | 0.73 |
| [−1 0 2] | 4.30 | 1.4 |
| [−2 0 −1] | 0.80 | 7.6 |

The band at the electrons' edge, in eV from that edge, through k = (0, 0, 0):

| Distance (Å⁻¹) | Along (−0.98, 0.00, −0.18) | Along [0 −1 0] | Along [1 0 0] |
| --- | --- | --- | --- |
| −0.24 | 0.5610 | 0.1613 | 0.1618 |
| −0.22 | 0.4846 | 0.1372 | 0.1376 |
| −0.20 | 0.4109 | 0.1150 | 0.1151 |
| −0.18 | 0.3407 | 0.0944 | 0.0943 |
| −0.16 | 0.2751 | 0.0754 | 0.0753 |
| −0.14 | 0.2147 | 0.0582 | 0.0582 |
| −0.12 | 0.1605 | 0.0431 | 0.0432 |
| −0.10 | 0.1132 | 0.0301 | 0.0302 |
| −0.08 | 0.0733 | 0.0193 | 0.0195 |
| −0.06 | 0.0417 | 0.0109 | 0.0110 |
| −0.04 | 0.0187 | 0.0048 | 0.0049 |
| −0.02 | 0.0047 | 0.0012 | 0.0012 |
| 0.00 | 0.0000 | 0.0000 | 0.0000 |
| 0.02 | 0.0047 | 0.0012 | 0.0012 |
| 0.04 | 0.0187 | 0.0048 | 0.0049 |
| 0.06 | 0.0417 | 0.0109 | 0.0110 |
| 0.08 | 0.0733 | 0.0193 | 0.0195 |
| 0.10 | 0.1132 | 0.0301 | 0.0302 |
| 0.12 | 0.1605 | 0.0431 | 0.0432 |
| 0.14 | 0.2147 | 0.0582 | 0.0582 |
| 0.16 | 0.2751 | 0.0754 | 0.0753 |
| 0.18 | 0.3407 | 0.0944 | 0.0943 |
| 0.20 | 0.4109 | 0.1150 | 0.1151 |
| 0.22 | 0.4846 | 0.1372 | 0.1376 |
| 0.24 | 0.5610 | 0.1613 | 0.1618 |

Its rises and masses are found in the same way.

| Along | Rise (meV) | Mass (mₑ) |
| --- | --- | --- |
| (−0.98, 0.00, −0.18) | 18.70 | 0.33 |
| [0 −1 0] | 4.80 | 1.3 |
| [1 0 0] | 4.90 | 1.2 |

### Effective masses

The mass that counts for conduction averages over every valley and band that the carriers occupy. With one time τ between collisions, σ = ne²τ/m, so the calculated σ/τ and n give the tensor 1/m without any knowledge of τ.

For holes at 300 K, BoltzTraP2 returned these densities and conductivities, with σ/τ in 10¹⁶ S/(m s):

| Fermi level into the band (eV) | Holes per cm³ | xx | xy | xz | yy | yz | zz |
| --- | --- | --- | --- | --- | --- | --- | --- |
| −0.260 | 1.09×10¹⁶ | 0.0209 | 0.0000 | −0.0037 | 0.0431 | 0.0000 | 0.0076 |
| −0.240 | 2.37×10¹⁶ | 0.0454 | 0.0000 | −0.0080 | 0.0936 | 0.0000 | 0.0165 |
| −0.220 | 5.13×10¹⁶ | 0.0985 | 0.0000 | −0.0173 | 0.2030 | 0.0000 | 0.0359 |
| −0.200 | 1.11×10¹⁷ | 0.2135 | 0.0000 | −0.0375 | 0.4403 | 0.0000 | 0.0778 |
| −0.180 | 2.41×10¹⁷ | 0.4628 | 0.0000 | −0.0813 | 0.9544 | 0.0000 | 0.1687 |
| −0.160 | 5.22×10¹⁷ | 1.0029 | 0.0000 | −0.1762 | 2.0681 | 0.0000 | 0.3656 |
| −0.140 | 1.13×10¹⁸ | 2.1721 | 0.0000 | −0.3816 | 4.4791 | 0.0000 | 0.7918 |
| −0.120 | 2.45×10¹⁸ | 4.6998 | 0.0000 | −0.8257 | 9.6905 | 0.0000 | 1.7129 |
| −0.100 | 5.29×10¹⁸ | 10.1473 | 0.0000 | −1.7825 | 20.9184 | 0.0000 | 3.6968 |
| −0.080 | 1.14×10¹⁹ | 21.8105 | 0.0000 | −3.8306 | 44.9413 | 0.0000 | 7.9385 |
| −0.060 | 2.42×10¹⁹ | 46.4401 | 0.0000 | −8.1529 | 95.6017 | 0.0000 | 16.8698 |
| −0.040 | 5.08×10¹⁹ | 97.0322 | 0.0000 | −17.0211 | 199.3850 | 0.0000 | 35.1114 |

Between those rows, the 1.0×10¹⁷ holes per cm³ of a net doping of 10¹⁷ have this σ/τ, in the same unit:

```
    0.1920     0.0000    -0.0337
    0.0000     0.3959     0.0000
   -0.0337     0.0000     0.0699
```

Dividing by ne²/mₑ = 0.2818, also in that unit, gives 1/m in 1/mₑ:

```
    0.681     0.000    -0.120
    0.000     1.405     0.000
   -0.120     0.000     0.248
```

Its principal masses are 0.71 along [0 −1 0], 1.4 along [1 0 −2] and 4.6 along [−2 0 −1]. The conductivity mass of grains side by side is their harmonic mean, 1.29 mₑ. The Fermi level lies 0.203 eV from the edge, inside the gap, where one parabolic band of free electrons would hold 9.85×10¹⁵ per cm³. The density-of-states mass is therefore (1.00×10¹⁷/9.85×10¹⁵)^(2/3) = 4.69 mₑ.

With four different tenths of the k-points left out of the fit, though never the two at the edges, the conductivity mass is 1.275, 1.292, 1.292 and 1.289. Its largest change, 0.0099 mₑ, is taken as the error from the sampling.

For electrons at 300 K, BoltzTraP2 returned these densities and conductivities, with σ/τ in 10¹⁶ S/(m s):

| Fermi level into the band (eV) | Electrons per cm³ | xx | xy | xz | yy | yz | zz |
| --- | --- | --- | --- | --- | --- | --- | --- |
| −0.190 | 1.19×10¹⁶ | 0.0970 | 0.0000 | 0.0130 | 0.0254 | 0.0000 | 0.0277 |
| −0.170 | 2.58×10¹⁶ | 0.2102 | 0.0000 | 0.0282 | 0.0550 | 0.0000 | 0.0601 |
| −0.150 | 5.59×10¹⁶ | 0.4554 | 0.0000 | 0.0611 | 0.1192 | 0.0000 | 0.1303 |
| −0.130 | 1.21×10¹⁷ | 0.9859 | 0.0000 | 0.1323 | 0.2581 | 0.0000 | 0.2821 |
| −0.110 | 2.62×10¹⁷ | 2.1315 | 0.0000 | 0.2859 | 0.5580 | 0.0000 | 0.6098 |
| −0.090 | 5.64×10¹⁷ | 4.5938 | 0.0000 | 0.6162 | 1.2025 | 0.0000 | 1.3142 |
| −0.070 | 1.21×10¹⁸ | 9.8364 | 0.0000 | 1.3194 | 2.5745 | 0.0000 | 2.8137 |
| −0.050 | 2.55×10¹⁸ | 20.7835 | 0.0000 | 2.7880 | 5.4383 | 0.0000 | 5.9433 |
| −0.030 | 5.26×10¹⁸ | 42.7996 | 0.0000 | 5.7417 | 11.1933 | 0.0000 | 12.2319 |
| −0.010 | 1.04×10¹⁹ | 84.2788 | 0.0000 | 11.3080 | 22.0199 | 0.0000 | 24.0610 |
| +0.010 | 1.92×10¹⁹ | 155.2580 | 0.0000 | 20.8376 | 40.4985 | 0.0000 | 44.2487 |
| +0.030 | 3.27×10¹⁹ | 263.5740 | 0.0000 | 35.3918 | 68.5835 | 0.0000 | 74.9343 |
| +0.050 | 5.15×10¹⁹ | 411.8360 | 0.0000 | 55.3364 | 106.8060 | 0.0000 | 116.7180 |
| +0.070 | 7.53×10¹⁹ | 598.1330 | 0.0000 | 80.4301 | 154.4900 | 0.0000 | 168.8910 |

Between those rows, the 1.0×10¹⁷ electrons per cm³ of a net doping of 10¹⁷ have this σ/τ, in the same unit:

```
    0.8148     0.0000     0.1093
    0.0000     0.2133     0.0000
    0.1093     0.0000     0.2331
```

Dividing by ne²/mₑ = 0.2818, also in that unit, gives 1/m in 1/mₑ:

```
    2.891     0.000     0.388
    0.000     0.757     0.000
    0.388     0.000     0.827
```

Its principal masses are 0.34 along (0.98, 0.00, 0.18), 1.3 along [0 −1 0] and 1.3 along [−1 0 0]. The conductivity mass of grains side by side is their harmonic mean, 0.670 mₑ. The Fermi level lies 0.135 eV from the edge, inside the gap, where one parabolic band of free electrons would hold 1.35×10¹⁷ per cm³. The density-of-states mass is therefore (1.00×10¹⁷/1.35×10¹⁷)^(2/3) = 0.817 mₑ.

With four different tenths of the k-points left out of the fit, though never the two at the edges, the conductivity mass is 0.6699, 0.6701, 0.6700 and 0.6700. Its largest change, 3.7×10⁻⁴ mₑ, is taken as the error from the sampling. BoltzTraP2's four fits and sums, for both carriers, took 53 s on 4 CPUs (AMD EPYC).

Hotter carriers reach further from the edge, where a band is no longer a parabola and other valleys begin:

| Carriers | T (K) | Lightest | Middle | Heaviest | Conductivity mass | Density-of-states mass |
| --- | --- | --- | --- | --- | --- | --- |
| holes | 300 | 0.712 | 1.40 | 4.60 | 1.29 | 4.69 |
| holes | 600 | 0.812 | 1.67 | 4.81 | 1.47 | 4.68 |
| holes | 900 | 0.901 | 1.95 | 4.45 | 1.63 | 4.60 |
| electrons | 300 | 0.338 | 1.32 | 1.32 | 0.670 | 0.817 |
| electrons | 600 | 0.352 | 1.40 | 1.41 | 0.703 | 0.840 |
| electrons | 900 | 0.368 | 1.49 | 1.50 | 0.740 | 0.865 |

### The undoped crystal

A band holds carriers as N = 2(m kT/2πħ²)^(3/2) levels at its edge would, with m the density-of-states mass above. Heat then excites nᵢ = √(N_c N_v) exp(−E_g/2kT) of each kind. The gap is 2.103 + 2.015 = 4.118 eV, with the correction from the dielectric-dependent hybrid of r²SCAN, and is kept at its value for atoms at rest. Hybrids differ in how much exact exchange they mix in, and so in the gap. In the calculation of this polymorph's optics, HSE06 widens it by 3.115 − 2.075 = 1.040 eV. That would multiply nᵢ at 300 K by exp((2.015 − 1.040) eV/2kT), which is about 1.5×10⁸, and shows how uncertain nᵢ is.

| T (K) | N_c (per cm³) | N_v (per cm³) | E_g/2kT | nᵢ (per cm³) | Fermi level above the valence top (eV) |
| --- | --- | --- | --- | --- | --- |
| 300 | 1.85×10¹⁹ | 2.55×10²⁰ | 79.65 | 1.76×10⁻¹⁵ | 2.093 |
| 600 | 5.46×10¹⁹ | 7.18×10²⁰ | 39.83 | 1000 | 2.126 |
| 900 | 1.05×10²⁰ | 1.29×10²¹ | 26.55 | 1.08×10⁹ | 2.156 |

### The Hall effect

With one kind of carrier alone, a Hall measurement gives n/r in place of the carriers' density n. With one time between collisions, the factor r is 1 for a single parabolic band, and departs from it where bands are warped or where light and heavy carriers conduct together. The sums were taken on a mesh of 99×81×75. For each carrier, S is the sum of v²(−∂f/∂E) along an axis, in 1/mₑ, and A is that of the slopes times the band's curvature in the plane of two axes, in 1/mₑ². For a field along axis 3, r₃ = A₁₂/(S₁S₂), and likewise for the others. None is given where the carriers would have to move along an axis with a mass over 3, since they would hop. A time that changes with energy would raise r. The fit and these sums took 14 s on 16 CPUs (AMD EPYC).

For holes, axes 1, 2 and 3 lie along [0 1 0], [1 0 −2] and [−2 0 −1].

| T (K) | Per cm³ | S₁ | S₂ | S₃ | A₂₃ | A₁₃ | A₁₂ | r₃ |
| --- | --- | --- | --- | --- | --- | --- | --- | --- |
| 300 | 10¹⁷ | 1.405 | 0.7123 | 0.2175 | 0.1625 | 0.07227 | 0.7774 | 0.78 |
| 300 | 10¹⁹ | 1.402 | 0.7115 | 0.2169 | 0.1618 | 0.07166 | 0.7754 | 0.78 |
| 300 | 10²⁰ | 1.381 | 0.7043 | 0.2121 | 0.1564 | 0.06664 | 0.7577 | 0.78 |
| 600 | 10¹⁷ | 1.232 | 0.5990 | 0.2095 | 0.1195 | 0.02544 | 0.5829 | 0.79 |
| 600 | 10¹⁹ | 1.231 | 0.5984 | 0.2095 | 0.1193 | 0.02522 | 0.5820 | 0.79 |
| 600 | 10²⁰ | 1.224 | 0.5934 | 0.2092 | 0.1174 | 0.02316 | 0.5734 | 0.79 |
| 900 | 10¹⁷ | 1.110 | 0.5006 | 0.2361 | 0.09242 | −0.01120 | 0.4318 | 0.78 |
| 900 | 10¹⁹ | 1.109 | 0.5002 | 0.2362 | 0.09229 | −0.01137 | 0.4311 | 0.78 |
| 900 | 10²⁰ | 1.104 | 0.4963 | 0.2370 | 0.09115 | −0.01284 | 0.4250 | 0.78 |

For electrons, axes 1, 2 and 3 lie along (−0.98, 0.00, −0.18), [0 1 0] and [−1 0 0].

| T (K) | Per cm³ | S₁ | S₂ | S₃ | A₂₃ | A₁₃ | A₁₂ | r₁ | r₂ | r₃ |
| --- | --- | --- | --- | --- | --- | --- | --- | --- | --- | --- |
| 300 | 10¹⁷ | 2.962 | 0.7570 | 0.7570 | 0.5739 | 2.245 | 2.245 | 1.00 | 1.00 | 1.00 |
| 300 | 10¹⁹ | 2.951 | 0.7529 | 0.7525 | 0.5674 | 2.223 | 2.224 | 1.00 | 1.00 | 1.00 |
| 300 | 10²⁰ | 2.864 | 0.7193 | 0.7186 | 0.5177 | 2.061 | 2.062 | 1.00 | 1.00 | 1.00 |
| 600 | 10¹⁷ | 2.842 | 0.7127 | 0.7115 | 0.5098 | 2.030 | 2.033 | 1.01 | 1.00 | 1.00 |
| 600 | 10¹⁹ | 2.834 | 0.7100 | 0.7087 | 0.5059 | 2.017 | 2.020 | 1.01 | 1.00 | 1.00 |
| 600 | 10²⁰ | 2.771 | 0.6873 | 0.6855 | 0.4737 | 1.908 | 1.912 | 1.01 | 1.00 | 1.00 |
| 900 | 10¹⁷ | 2.714 | 0.6729 | 0.6678 | 0.4542 | 1.831 | 1.842 | 1.01 | 1.01 | 1.01 |
| 900 | 10¹⁹ | 2.708 | 0.6709 | 0.6657 | 0.4516 | 1.822 | 1.832 | 1.01 | 1.01 | 1.01 |
| 900 | 10²⁰ | 2.657 | 0.6545 | 0.6480 | 0.4287 | 1.741 | 1.754 | 1.01 | 1.01 | 1.01 |

### Limits

A mass's error bar is its largest change when a tenth of the k-points is left out of the fit. That covers the sampling alone, and not the functional or the model. Along [−2 0 −1] the holes' mass is over 3, so their motion that way would be by hopping, and band transport's values along it aren't to be believed. Two of the holes' bands meet within 0.1 eV of the edge. The series rounds such a crossing, which can move the mass by more than its error bar. No Boltzmann mobility is given. It would need the static permittivity and the elastic constants of this cell from DFT. Whether the crystal can be doped is a question for its defects.

## Thermoelectric transport in LiAgH2O2 (S3)

The bands are VASP's, in r²SCAN, with a Hubbard U where the polymorph has one.

The values are those of state S3, which stands for the polymorph. The bands, and any rates of scattering, are those of the calculation of the carriers.

### From the bands alone

The Seebeck coefficient S is the mean entropy that a carrier takes with it, over its charge. It depends on how the time between collisions changes with energy, and not on its size, so with few carriers, all of one kind, the bands nearly settle it. Rigid bands are filled to each doping. Two simple models show how much it hangs on the scattering: one time for all carriers, and a rate in proportion to the density of states, as sound waves give. σ/τ is the conductivity for each second of that one time. A mean S is tr(σS)/tr σ, in which each direction counts by its conductivity, so off-diagonal terms can put it outside the three entries shown. The second model's rate can turn the sign of S, which is that model's doing and no prediction. Where heat excites about as many carriers as the doping gives, electrons and holes cancel in S, which then hangs on the gap and on the ratio of their times.

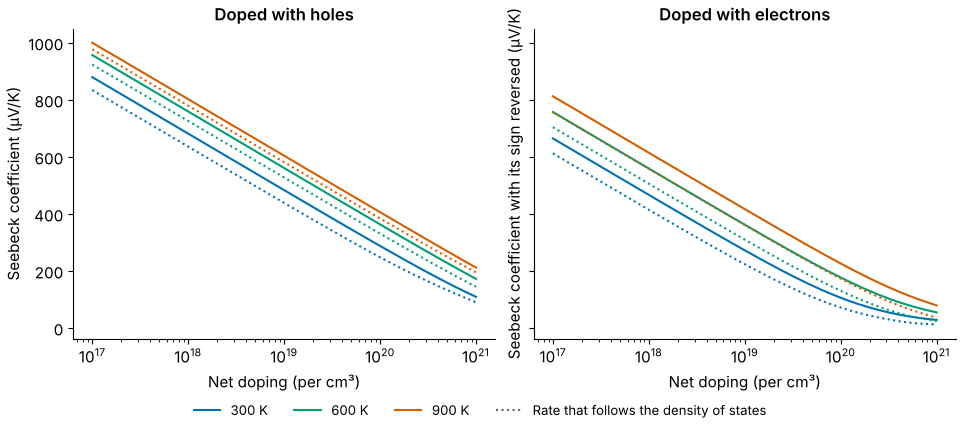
The Seebeck coefficient of LiAgH2O2 (S3) from its bands alone, for grains side by side. Solid lines give every carrier the same time between collisions, and dotted ones a rate of scattering in proportion to the density of states.

With holes, BoltzTraP2's sums give the following, with S in μV/K:

| T (K) | Net doping per cm³ | Fermi level into the band (eV) | S xx | S yy | S zz | Mean S | Mean S in the second model | σ/τ (S/(m s)) |
| --- | --- | --- | --- | --- | --- | --- | --- | --- |
| 300 | 10¹⁷ | −0.203 | +881 | +879 | +876 | +880 | +834 | 2.19×10¹⁵ |
| 300 | 3×10¹⁷ | −0.174 | +786 | +785 | +782 | +785 | +740 | 6.58×10¹⁵ |
| 300 | 10¹⁸ | −0.143 | +683 | +681 | +679 | +682 | +636 | 2.19×10¹⁶ |
| 300 | 3×10¹⁸ | −0.115 | +588 | +587 | +584 | +587 | +542 | 6.58×10¹⁶ |
| 300 | 10¹⁹ | −0.083 | +484 | +483 | +481 | +483 | +439 | 2.19×10¹⁷ |
| 300 | 3×10¹⁹ | −0.054 | +390 | +389 | +387 | +389 | +346 | 6.55×10¹⁷ |
| 300 | 10²⁰ | −0.021 | +287 | +288 | +287 | +288 | +248 | 2.16×10¹⁸ |
| 300 | 3×10²⁰ | +0.014 | +196 | +199 | +200 | +198 | +167 | 6.29×10¹⁸ |
| 300 | 10²¹ | +0.068 | +100 | +111 | +121 | +109 | +90 | 1.96×10¹⁹ |
| 600 | 10¹⁷ | −0.459 | +938 | +957 | +995 | +957 | +924 | 1.92×10¹⁵ |
| 600 | 3×10¹⁷ | −0.402 | +843 | +863 | +902 | +863 | +829 | 5.75×10¹⁵ |
| 600 | 10¹⁸ | −0.340 | +739 | +759 | +798 | +759 | +726 | 1.92×10¹⁶ |
| 600 | 3×10¹⁸ | −0.283 | +645 | +665 | +704 | +665 | +631 | 5.75×10¹⁶ |
| 600 | 10¹⁹ | −0.221 | +541 | +561 | +600 | +561 | +528 | 1.92×10¹⁷ |
| 600 | 3×10¹⁹ | −0.163 | +446 | +467 | +506 | +466 | +433 | 5.74×10¹⁷ |
| 600 | 10²⁰ | −0.099 | +343 | +363 | +404 | +363 | +331 | 1.90×10¹⁸ |
| 600 | 3×10²⁰ | −0.037 | +248 | +270 | +314 | +270 | +240 | 5.63×10¹⁸ |
| 600 | 10²¹ | +0.043 | +144 | +172 | +225 | +172 | +145 | 1.80×10¹⁹ |
| 900 | 10¹⁷ | −0.734 | +964 | +998 | +1063 | +1000 | +977 | 1.73×10¹⁵ |
| 900 | 3×10¹⁷ | −0.649 | +869 | +904 | +969 | +906 | +883 | 5.20×10¹⁵ |
| 900 | 10¹⁸ | −0.555 | +765 | +800 | +866 | +802 | +780 | 1.73×10¹⁶ |
| 900 | 3×10¹⁸ | −0.470 | +671 | +705 | +771 | +708 | +685 | 5.20×10¹⁶ |
| 900 | 10¹⁹ | −0.377 | +567 | +602 | +668 | +604 | +582 | 1.73×10¹⁷ |
| 900 | 3×10¹⁹ | −0.291 | +472 | +507 | +573 | +510 | +487 | 5.20×10¹⁷ |
| 900 | 10²⁰ | −0.196 | +368 | +404 | +470 | +406 | +384 | 1.73×10¹⁸ |
| 900 | 3×10²⁰ | −0.106 | +273 | +310 | +377 | +312 | +292 | 5.13×10¹⁸ |
| 900 | 10²¹ | +0.002 | +168 | +208 | +278 | +212 | +195 | 1.65×10¹⁹ |

With four different tenths of the k-points left out of the fit, the mean S at 300 K and 10¹⁹ holes per cm³ is +482.4, +485.0, +484.7 and +484.0.

With electrons, BoltzTraP2's sums give the following, with S in μV/K:

| T (K) | Net doping per cm³ | Fermi level into the band (eV) | S xx | S yy | S zz | Mean S | Mean S in the second model | σ/τ (S/(m s)) |
| --- | --- | --- | --- | --- | --- | --- | --- | --- |
| 300 | 10¹⁷ | −0.135 | −665 | −664 | −664 | −665 | −612 | 4.20×10¹⁵ |
| 300 | 3×10¹⁷ | −0.106 | −571 | −569 | −569 | −570 | −518 | 1.26×10¹⁶ |
| 300 | 10¹⁸ | −0.075 | −467 | −466 | −466 | −467 | −415 | 4.20×10¹⁶ |
| 300 | 3×10¹⁸ | −0.046 | −374 | −372 | −372 | −373 | −322 | 1.26×10¹⁷ |
| 300 | 10¹⁹ | −0.011 | −273 | −271 | −271 | −272 | −224 | 4.19×10¹⁷ |
| 300 | 3×10¹⁹ | +0.027 | −186 | −185 | −185 | −186 | −142 | 1.25×10¹⁸ |
| 300 | 10²⁰ | +0.087 | −107 | −105 | −105 | −106 | −72 | 4.04×10¹⁸ |
| 300 | 3×10²⁰ | +0.186 | −57 | −55 | −55 | −56 | −31 | 1.14×10¹⁹ |
| 300 | 10²¹ | +0.385 | −27 | −33 | −26 | −28 | −12 | 3.28×10¹⁹ |
| 600 | 10¹⁷ | −0.326 | −758 | −755 | −755 | −757 | −704 | 4.01×10¹⁵ |
| 600 | 3×10¹⁷ | −0.269 | −664 | −661 | −660 | −663 | −610 | 1.20×10¹⁶ |
| 600 | 10¹⁸ | −0.207 | −560 | −557 | −557 | −559 | −506 | 4.01×10¹⁶ |
| 600 | 3×10¹⁸ | −0.149 | −466 | −463 | −463 | −465 | −412 | 1.20×10¹⁷ |
| 600 | 10¹⁹ | −0.085 | −363 | −360 | −360 | −362 | −310 | 3.99×10¹⁷ |
| 600 | 3×10¹⁹ | −0.021 | −272 | −269 | −268 | −271 | −220 | 1.19×10¹⁸ |
| 600 | 10²⁰ | +0.062 | −178 | −175 | −175 | −177 | −130 | 3.89×10¹⁸ |
| 600 | 3×10²⁰ | +0.172 | −107 | −105 | −103 | −106 | −65 | 1.11×10¹⁹ |
| 600 | 10²¹ | +0.378 | −54 | −60 | −52 | −55 | −24 | 3.23×10¹⁹ |
| 900 | 10¹⁷ | −0.539 | −814 | −812 | −809 | −813 | −756 | 3.81×10¹⁵ |
| 900 | 3×10¹⁷ | −0.454 | −719 | −717 | −715 | −718 | −662 | 1.14×10¹⁶ |
| 900 | 10¹⁸ | −0.361 | −616 | −614 | −611 | −614 | −558 | 3.81×10¹⁶ |
| 900 | 3×10¹⁸ | −0.275 | −521 | −519 | −517 | −520 | −464 | 1.14×10¹⁷ |
| 900 | 10¹⁹ | −0.180 | −418 | −416 | −414 | −417 | −361 | 3.80×10¹⁷ |
| 900 | 3×10¹⁹ | −0.090 | −325 | −323 | −321 | −324 | −269 | 1.13×10¹⁸ |
| 900 | 10²⁰ | +0.020 | −227 | −226 | −223 | −226 | −173 | 3.72×10¹⁸ |
| 900 | 3×10²⁰ | +0.149 | −147 | −147 | −143 | −146 | −97 | 1.07×10¹⁹ |
| 900 | 10²¹ | +0.364 | −79 | −84 | −76 | −79 | −36 | 3.14×10¹⁹ |

With four different tenths of the k-points left out of the fit, the mean S at 300 K and 10¹⁹ electrons per cm³ is −272.3, −272.3, −272.3 and −272.3.

### Limits

The error bar on a Seebeck coefficient from the bands alone is its largest change when a tenth of the k-points is left out of the fit. That covers the sampling alone, and not the functional or the model. Along [−2 0 −1] the holes' mass is over 3, so their motion that way would be by hopping, and band transport's values along it aren't to be believed. Two of the holes' bands meet within 0.1 eV of the edge. The series rounds such a crossing, which can move the mass by more than its error bar. No power factor is given. It would need the static permittivity and the elastic constants of this cell from DFT. The bands are taken as rigid, and as they are at 0 K. Whether the crystal can be doped so far, or survives these temperatures, isn't decided here.
